# Simulated properties of Se4Si3Cl4, polymorph S6

The nominal charges in Se4Si3Cl4 are Se +4, Si -4 and Cl -1. A structure search gave the polymorphs and their orderings their names. “The learned potential” is the interatomic potential of that search. Our DFT code, like VASP, is a plane-wave DFT code. These logs supplement a report on the compound, whose other calculations supply the inputs that aren't derived here.

S6, an ordered state, as relaxed in r²SCAN+rVV10 with no U, in fractional coordinates:
P-1; a 6.193, b 8.004, c 12.796, α 82.2, β 77.6, γ 89.9
Si 2i 0.556 0.121 0.067
Si 2i 0.057 0.350 0.066
Si 2i 0.797 0.239 0.562
Se 2i 0.397 0.856 0.116
Se 2i 0.895 0.592 0.117
Se 2i 0.636 0.664 0.862
Se 2i 0.134 0.897 0.862
Cl 2i 0.146 0.727 0.601
Cl 2i 0.622 0.433 0.620
Cl 2i 0.377 0.980 0.381
Cl 2i 0.087 0.228 0.610
Si has 4 Se/Cl at 2.02–2.29 Å.
By those neighbours, the Si polyhedra share corners and edges with one another and form isolated groups and sheets. All the bonds between cations and anions together form isolated groups and sheets.

A calculation below may use another cell or other axes, or relax the structure again.

## Charges and bonding of Se4Si3Cl4 in polymorph S6

It is one ordered structure, in space group P-1.

Bader's analysis divides space at the surfaces across which the electron density has no gradient, so that each nucleus has a basin. The basins were found in the density of all electrons, rebuilt from the projector-augmented waves, with the weights of Yu and Trinkle in critic2. The smooth valence density was then added up in them, since a grid can't resolve the cusps at the nuclei.

The cell has 22 atoms, and these vectors in Å, which fix the axes x, y and z and all fractional coordinates: a₁ = (6.1927, 0.0024, 0.0052); a₂ = (0.0119, 8.0040, 0.0009); a₃ = (2.7461, 1.7380, 12.3766). The density is that of r²SCAN+rVV10 in VASP at 600 eV, on a 4×3×2 mesh of k-points, and is tabulated on a grid of 90×120×192 points.

```
       N       E                     dE             d eps       ncg     rms          rms(c)
DAV:   1    -0.232209864131E+03   -0.23221E+03   -0.35295E+00  2584   0.810E+00    0.466E+00
DAV:   2    -0.232147986909E+03    0.61877E-01   -0.21705E-01  2744   0.158E+00    0.312E+00
DAV:   3    -0.232149124419E+03   -0.11375E-02   -0.12967E-01  2760   0.983E-01    0.399E-01
DAV:   4    -0.232144825594E+03    0.42988E-02   -0.23155E-02  2736   0.454E-01    0.174E-01
DAV:   5    -0.232144690351E+03    0.13524E-03   -0.23986E-03  2984   0.131E-01    0.101E-01
DAV:   6    -0.232144536948E+03    0.15340E-03   -0.16175E-04  3120   0.522E-02    0.477E-02
DAV:   7    -0.232144436013E+03    0.10093E-03   -0.10883E-04  3104   0.466E-02    0.119E-02
DAV:   8    -0.232144412873E+03    0.23140E-04   -0.10769E-04  2952   0.346E-02    0.897E-03
DAV:   9    -0.232144406896E+03    0.59771E-05   -0.23828E-05  2608   0.193E-02
   1 F= -.23214441E+03 E0= -.23214441E+03  d E =-.351647E-22
```

This is critic2's table, with the atoms in order of atomic number. Volumes are in bohr³, each of 0.14818 Å³. The last column has the valence electrons in each basin, and the columns cp, ncp and mult, which label the sites, aren't used. Nor are Pop and Lap, the sums of the whole density and its Laplacian, which the cusps spoil.

```
* Integrated atomic properties
# Integrable properties 1 to 4
# Id   cp   ncp   Name  Z   mult     Volume            Pop             Lap          electrons
  1    1    1      Si   14  --   6.01345424E+01  1.18916634E+01 -2.79936576E-01  1.90176895E+00
  2    2    2      Si   14  --   6.01127563E+01  1.21687205E+01  1.80295510E-01  1.90244133E+00
  3    3    3      Si   14  --   3.14835435E+01  1.10357579E+01  1.07480058E+00  1.09842356E+00
  4    4    3      Si   14  --   3.14835435E+01  1.10357579E+01  1.07480058E+00  1.09842356E+00
  5    5    1      Si   14  --   6.01345424E+01  1.18916634E+01 -2.79936576E-01  1.90176895E+00
  6    6    2      Si   14  --   6.01127563E+01  1.21687205E+01  1.80295510E-01  1.90244133E+00
  7    7    4      Cl   17  --   2.38194406E+02  1.76006019E+01 -3.78241779E-01  7.73336100E+00
  8    8    5      Cl   17  --   2.33830882E+02  2.06965211E+01  9.21236955E-02  7.72984079E+00
  9    9    6      Cl   17  --   2.27649487E+02  1.80664938E+01 -5.53962955E-01  7.73018300E+00
  10   10   7      Cl   17  --   2.33722768E+02  1.76889508E+01 -7.26359502E-01  7.73210287E+00
  11   11   6      Cl   17  --   2.27649487E+02  1.80664938E+01 -5.53962955E-01  7.73018300E+00
  12   12   7      Cl   17  --   2.33722768E+02  1.76889508E+01 -7.26359502E-01  7.73210287E+00
  13   13   5      Cl   17  --   2.33830882E+02  2.06965211E+01  9.21236960E-02  7.72984079E+00
  14   14   4      Cl   17  --   2.38194406E+02  1.76006019E+01 -3.78241780E-01  7.73336100E+00
  15   15   8      Se   34  --   2.36365075E+02  3.45222316E+01  6.91969355E-01  7.04229388E+00
  16   16   9      Se   34  --   2.50610573E+02  3.36231703E+01 -5.09366724E-01  7.04150210E+00
  17   17   8      Se   34  --   2.36365075E+02  3.45222316E+01  6.91969355E-01  7.04229388E+00
  18   18   9      Se   34  --   2.50610573E+02  3.36231703E+01 -5.09366724E-01  7.04150210E+00
  19   19   10     Se   34  --   2.51452249E+02  3.35923613E+01  3.26800640E-01  7.04534149E+00
  20   20   11     Se   34  --   2.45953985E+02  3.36447741E+01  8.18777568E-02  7.04274107E+00
  21   21   11     Se   34  --   2.45953985E+02  3.36447741E+01  8.18777568E-02  7.04274107E+00
  22   22   10     Se   34  --   2.51452249E+02  3.35923613E+01  3.26800640E-01  7.04534149E+00
------------------------------------------------------------------------------------------------
  Sum                            4.13902053E+03  4.89062493E+02 -5.99570393E-12  1.28000000E+02
```

critic2 took 9.9 s, reading the grids included, with 16 threads (Intel(R) Xeon(R) Processor).

The basins hold 128.000 of the cell's 128 valence electrons, and fill 613.34 of its 613.34 Å³. An atom's charge is the valence count that the calculation gives it, less the electrons N in its basin. Its radius is that of a sphere of the basin's volume.

| Site | Atoms | Fractional position | Valence | N | Charge (e) | Volume (Å³) | Radius (Å) |
| --- | --- | --- | --- | --- | --- | --- | --- |
| Si1 | 2 | 0.556 0.121 0.067 | 4 | 1.902 | +2.098 | 8.91 | 1.29 |
| Si2 | 2 | 0.057 0.350 0.066 | 4 | 1.902 | +2.098 | 8.91 | 1.29 |
| Si3 | 2 | 0.797 0.239 0.562 | 4 | 1.098 | +2.902 | 4.67 | 1.04 |
| Se1 | 2 | 0.397 0.856 0.116 | 6 | 7.042 | -1.042 | 35.03 | 2.03 |
| Se2 | 2 | 0.895 0.592 0.117 | 6 | 7.042 | -1.042 | 37.14 | 2.07 |
| Se3 | 2 | 0.636 0.664 0.862 | 6 | 7.045 | -1.045 | 37.26 | 2.07 |
| Se4 | 2 | 0.134 0.897 0.862 | 6 | 7.043 | -1.043 | 36.45 | 2.06 |
| Cl1 | 2 | 0.146 0.727 0.601 | 7 | 7.733 | -0.733 | 35.30 | 2.03 |
| Cl2 | 2 | 0.622 0.433 0.620 | 7 | 7.730 | -0.730 | 34.65 | 2.02 |
| Cl3 | 2 | 0.377 0.980 0.381 | 7 | 7.730 | -0.730 | 33.73 | 2.00 |
| Cl4 | 2 | 0.087 0.228 0.610 | 7 | 7.732 | -0.732 | 34.63 | 2.02 |

For an error bar the charges were found again in r²SCAN with lighter settings: 500 eV, a 2×2×1 mesh, a grid of 80×96×160 points and no rVV10.

```
* Integrated atomic properties
# Integrable properties 1 to 4
# Id   cp   ncp   Name  Z   mult     Volume            Pop             Lap          electrons
  1    1    1      Si   14  --   6.02043168E+01  1.13963065E+01  3.29610559E-01  1.90787791E+00
  2    2    2      Si   14  --   6.01294761E+01  1.13403548E+01  1.70348159E-01  1.90878548E+00
  3    3    3      Si   14  --   3.18148754E+01  1.18793786E+01  1.59140388E+00  1.10892123E+00
  4    4    3      Si   14  --   3.18148754E+01  1.18793786E+01  1.59140388E+00  1.10892123E+00
  5    5    1      Si   14  --   6.02043168E+01  1.13963065E+01  3.29610559E-01  1.90787791E+00
  6    6    2      Si   14  --   6.01294761E+01  1.13403548E+01  1.70348159E-01  1.90878548E+00
  7    7    4      Cl   17  --   2.37833108E+02  1.77849161E+01 -1.15284196E+00  7.72963427E+00
  8    8    5      Cl   17  --   2.33704561E+02  1.72399242E+01  7.30470152E-02  7.72662569E+00
  9    9    6      Cl   17  --   2.27454644E+02  1.99267472E+01  3.89885613E-01  7.72625410E+00
  10   10   7      Cl   17  --   2.34172755E+02  1.79751234E+01 -1.41277663E-01  7.73041033E+00
  11   11   6      Cl   17  --   2.27454644E+02  1.99267472E+01  3.89885613E-01  7.72625410E+00
  12   12   7      Cl   17  --   2.34172755E+02  1.79751234E+01 -1.41277663E-01  7.73041033E+00
  13   13   5      Cl   17  --   2.33704561E+02  1.72399242E+01  7.30470152E-02  7.72662569E+00
  14   14   4      Cl   17  --   2.37833108E+02  1.77849161E+01 -1.15284196E+00  7.72963427E+00
  15   15   8      Se   34  --   2.36023284E+02  3.35531668E+01 -1.21550693E+00  7.03680362E+00
  16   16   9      Se   34  --   2.50327193E+02  3.36199876E+01 -6.57817749E-01  7.03702581E+00
  17   17   8      Se   34  --   2.36023284E+02  3.35531668E+01 -1.21550693E+00  7.03680362E+00
  18   18   9      Se   34  --   2.50327193E+02  3.36199876E+01 -6.57817749E-01  7.03702581E+00
  19   19   10     Se   34  --   2.51616658E+02  3.50555107E+01  3.96786171E-01  7.04514491E+00
  20   20   11     Se   34  --   2.46229395E+02  3.75108429E+01  2.16362909E-01  7.04251629E+00
  21   21   11     Se   34  --   2.46229395E+02  3.75108429E+01  2.16362909E-01  7.04251629E+00
  22   22   10     Se   34  --   2.51616658E+02  3.50555107E+01  3.96786171E-01  7.04514491E+00
------------------------------------------------------------------------------------------------
  Sum                            4.13902053E+03  4.94564518E+02  4.51338966E-12  1.27999999E+02
```

critic2 took 3.6 s, reading the grids included, with 16 threads (Intel(R) Xeon(R) Processor @ 2.80GHz).

Then they were found with those settings in the hybrid HSE06.

```
       N       E                     dE             d eps       ncg     rms          rms(c)
DAV:   1    -0.113407747287E+03   -0.11341E+03   -0.19554E+00   676   0.648E+00    0.238E+00
DAV:   2    -0.113423051042E+03   -0.15304E-01   -0.11811E-01   796   0.109E+00    0.240E+00
DAV:   3    -0.113417499861E+03    0.55512E-02   -0.66898E-03   804   0.255E-01    0.191E+00
DAV:   4    -0.113415680476E+03    0.18194E-02   -0.46697E-03   744   0.163E-01    0.145E+00
DAV:   5    -0.113415363497E+03    0.31698E-03   -0.15926E-03   684   0.972E-02    0.111E+00
DAV:   6    -0.113415257752E+03    0.10575E-03   -0.31293E-04   460   0.508E-02    0.842E-01
DAV:   7    -0.113415214002E+03    0.43750E-04   -0.14694E-04   404   0.367E-02    0.636E-01
DAV:   8    -0.113415202323E+03    0.11679E-04   -0.69739E-05   400   0.264E-02    0.480E-01
DAV:   9    -0.113415204747E+03   -0.24239E-05   -0.41945E-05   392   0.204E-02    0.361E-01
DAV:  10    -0.113415211136E+03   -0.63888E-05   -0.18718E-05   384   0.142E-02    0.271E-01
DAV:  11    -0.113415217617E+03   -0.64807E-05   -0.11130E-05   376   0.110E-02    0.203E-01
DAV:  12    -0.113415223020E+03   -0.54030E-05   -0.54935E-06   380   0.792E-03    0.152E-01
DAV:  13    -0.113415227123E+03   -0.41035E-05   -0.31526E-06   368   0.613E-03    0.113E-01
DAV:  14    -0.113415230116E+03   -0.29929E-05   -0.16725E-06   372   0.451E-03
   1 F= -.11341523E+03 E0= -.11341523E+03  d E =-.424389E-21
```

```
* Integrated atomic properties
# Integrable properties 1 to 4
# Id   cp   ncp   Name  Z   mult     Volume            Pop             Lap          electrons
  1    1    1      Si   14  --   6.02774097E+01  1.14099817E+01  3.80631173E-01  1.92129017E+00
  2    2    2      Si   14  --   6.01860576E+01  1.13537998E+01  2.02140788E-01  1.92197740E+00
  3    3    3      Si   14  --   3.23252381E+01  1.19018227E+01  1.42593872E+00  1.13084267E+00
  4    4    3      Si   14  --   3.23252386E+01  1.19018228E+01  1.42593836E+00  1.13084265E+00
  5    5    1      Si   14  --   6.02774079E+01  1.14099817E+01  3.80631015E-01  1.92129018E+00
  6    6    2      Si   14  --   6.01860593E+01  1.13537999E+01  2.02141035E-01  1.92197744E+00
  7    7    4      Cl   17  --   2.37691322E+02  1.77796308E+01 -1.09505389E+00  7.72471770E+00
  8    8    5      Cl   17  --   2.33546082E+02  1.72348944E+01  7.76550762E-02  7.72200284E+00
  9    9    6      Cl   17  --   2.27316729E+02  1.99217392E+01  3.34198014E-01  7.72155116E+00
  10   10   7      Cl   17  --   2.34029320E+02  1.79697231E+01 -9.14201316E-02  7.72543989E+00
  11   11   6      Cl   17  --   2.27316740E+02  1.99217393E+01  3.34197820E-01  7.72155138E+00
  12   12   7      Cl   17  --   2.34029309E+02  1.79697232E+01 -9.14205878E-02  7.72543900E+00
  13   13   5      Cl   17  --   2.33546072E+02  1.72348943E+01  7.76548050E-02  7.72200288E+00
  14   14   4      Cl   17  --   2.37691341E+02  1.77796307E+01 -1.09505330E+00  7.72471848E+00
  15   15   8      Se   34  --   2.35975497E+02  3.35441083E+01 -1.13742106E+00  7.02767824E+00
  16   16   9      Se   34  --   2.50307661E+02  3.36116137E+01 -6.99041679E-01  7.02859564E+00
  17   17   8      Se   34  --   2.35975496E+02  3.35441083E+01 -1.13742093E+00  7.02767801E+00
  18   18   9      Se   34  --   2.50307662E+02  3.36116138E+01 -6.99040999E-01  7.02859568E+00
  19   19   10     Se   34  --   2.51615918E+02  3.50497968E+01  3.62114623E-01  7.03920260E+00
  20   20   11     Se   34  --   2.46239022E+02  3.75052622E+01  2.40258260E-01  7.03670095E+00
  21   21   11     Se   34  --   2.46239028E+02  3.75052621E+01  2.40257595E-01  7.03670105E+00
  22   22   10     Se   34  --   2.51615923E+02  3.50497968E+01  3.62115290E-01  7.03920329E+00
------------------------------------------------------------------------------------------------
  Sum                            4.13902053E+03  4.94564746E+02  4.03538314E-12  1.27999999E+02
```

The error bar is the root of the sum of the squares of the two changes in each element's mean. It covers the settings and the choice between these two functionals, and not the choice of how to divide space.

| Element | First run (e) | Lighter settings (e) | HSE06 (e) | ± |
| --- | --- | --- | --- | --- |
| Si | +2.366 | +2.358 | +2.342 | 0.018 |
| Se | -1.043 | -1.040 | -1.033 | 0.008 |
| Cl | -0.731 | -0.728 | -0.723 | 0.006 |

Hirshfeld's rule divides space otherwise. It shares the density at each point among the atoms in proportion to their free, neutral densities, and usually gives smaller charges. Here it was applied to the smooth valence density of the first run.

```
* Integrated atomic properties
# Integrable properties 1 to 4
# Id   cp   ncp   Name  Z   mult     Volume            Pop             Lap          electrons
  1    1    1      Si   14  --   1.40818782E+02  1.38306571E+01  1.82649249E+00  3.80405573E+00
  2    2    2      Si   14  --   1.42391645E+02  1.41058324E+01  1.81221139E+00  3.80298159E+00
  3    3    3      Si   14  --   1.63066341E+02  1.36352204E+01  3.38939551E+00  3.70805136E+00
  4    4    3      Si   14  --   1.63066341E+02  1.36352204E+01  3.38939551E+00  3.70805136E+00
  5    5    1      Si   14  --   1.40818782E+02  1.38306571E+01  1.82649249E+00  3.80405573E+00
  6    6    2      Si   14  --   1.42391645E+02  1.41058324E+01  1.81221139E+00  3.80298159E+00
  7    7    4      Cl   17  --   1.99524555E+02  1.69379734E+01 -8.96847400E-01  7.06811116E+00
  8    8    5      Cl   17  --   1.98542343E+02  2.00343617E+01 -9.29428337E-01  7.06505741E+00
  9    9    6      Cl   17  --   1.92738017E+02  1.73998720E+01 -9.21313811E-01  7.06100154E+00
  10   10   7      Cl   17  --   1.97119366E+02  1.70253955E+01 -8.82254018E-01  7.06586443E+00
  11   11   6      Cl   17  --   1.92738017E+02  1.73998720E+01 -9.21313811E-01  7.06100154E+00
  12   12   7      Cl   17  --   1.97119366E+02  1.70253955E+01 -8.82254018E-01  7.06586443E+00
  13   13   5      Cl   17  --   1.98542343E+02  2.00343617E+01 -9.29428337E-01  7.06505741E+00
  14   14   4      Cl   17  --   1.99524555E+02  1.69379734E+01 -8.96847400E-01  7.06811116E+00
  15   15   8      Se   34  --   2.00945901E+02  3.35604598E+01 -8.44363035E-01  6.09895051E+00
  16   16   9      Se   34  --   2.14464527E+02  3.26599904E+01 -8.40195837E-01  6.09641932E+00
  17   17   8      Se   34  --   2.00945901E+02  3.35604598E+01 -8.44363035E-01  6.09895051E+00
  18   18   9      Se   34  --   2.14464527E+02  3.26599904E+01 -8.40195837E-01  6.09641932E+00
  19   19   10     Se   34  --   2.12295426E+02  3.26436439E+01 -8.59109345E-01  6.11517440E+00
  20   20   11     Se   34  --   2.07603363E+02  3.26978398E+01 -8.54587605E-01  6.11433260E+00
  21   21   11     Se   34  --   2.07603363E+02  3.26978398E+01 -8.54587605E-01  6.11433260E+00
  22   22   10     Se   34  --   2.12295426E+02  3.26436439E+01 -8.59109345E-01  6.11517440E+00
------------------------------------------------------------------------------------------------
  Sum                            4.13902053E+03  4.89062493E+02  4.40587566E-11  1.28000000E+02
```

critic2 took 15.4 s, reading the grids included, with 16 threads (Intel(R) Xeon(R) Processor).

| Element | Valence | Mean N | Hirshfeld charge (e) | Bader charge (e) |
| --- | --- | --- | --- | --- |
| Si | 4 | 3.772 | +0.228 | +2.366 |
| Se | 6 | 6.106 | -0.106 | -1.043 |
| Cl | 7 | 7.065 | -0.065 | -0.731 |

The nominal charges are oxidation states that were assumed with the composition, and not calculated, so they need not be this structure's. Against them the mean Bader charges are Si +2.37 for -4 (the opposite sign), Se -1.04 for +4 (the opposite sign) and Cl -0.73 for -1 (73%).

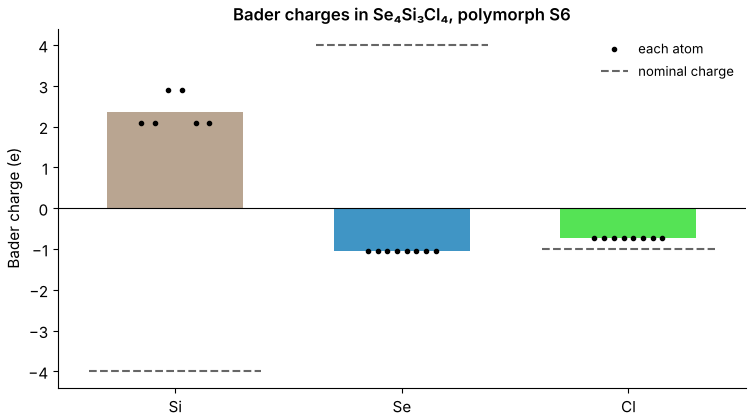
The Bader charge of each atom (dots) and each element's mean (bars), with the assumed nominal charges (dashed).

Neighbours are pairs with no third atom in the sphere that they span, and within 1.2 times either atom's nearest distance, with each distance scaled by the two covalent radii. A contact with under a fifth of the density of the densest one between the same elements is left out, as is one whose line dips twice. Along each pair's straight line the density of all electrons was interpolated, and its least value found. That lies close to the bond critical point of an unbent bond. It is low where closed shells touch, and higher where electrons are shared. Its place divides the distance into two radii.

| Pair | Distance (Å) | In the cell | Least density (e/Å³) | First radius (Å) | Second radius (Å) |
| --- | --- | --- | --- | --- | --- |
| Si3–Cl4 | 2.021 | 2 | 0.771 | 0.75 | 1.27 |
| Si3–Cl2 | 2.022 | 2 | 0.768 | 0.75 | 1.27 |
| Si3–Cl1 | 2.023 | 2 | 0.768 | 0.75 | 1.27 |
| Si3–Cl3 | 2.025 | 2 | 0.765 | 0.75 | 1.28 |
| Si1–Se3 | 2.275 | 2 | 0.637 | 0.82 | 1.46 |
| Si2–Se4 | 2.275 | 2 | 0.636 | 0.82 | 1.46 |
| Si1–Se1 | 2.279 | 2 | 0.634 | 0.82 | 1.46 |
| Si2–Se2 | 2.283 | 2 | 0.629 | 0.82 | 1.46 |
| Si1–Se4 | 2.286 | 2 | 0.628 | 0.82 | 1.46 |
| Si1–Se1 | 2.286 | 2 | 0.630 | 0.82 | 1.46 |
| Si2–Se3 | 2.286 | 2 | 0.628 | 0.82 | 1.46 |
| Si2–Se2 | 2.287 | 2 | 0.629 | 0.82 | 1.46 |

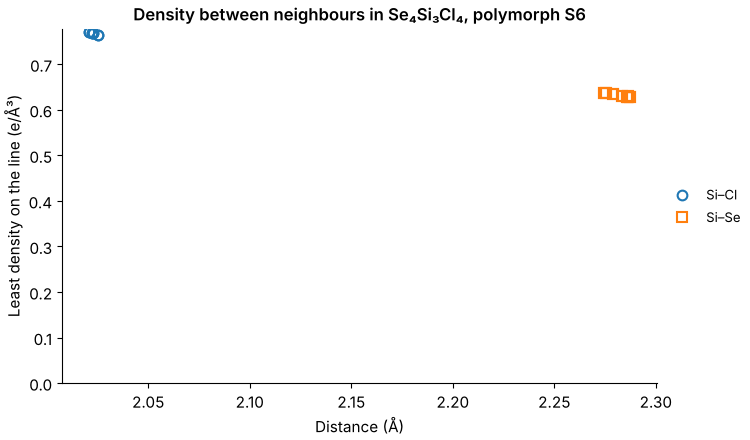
The least electron density on the straight line between each pair of neighbours, against their distance.

This is the density in e/Å³ along the densest contact of each pair of elements, against the share of the way from the first atom to the second.

| Share | Si–Cl, 2.02 Å | Si–Se, 2.27 Å |
| --- | --- | --- |
| 0.15 | 18.5 | 12 |
| 0.20 | 5.81 | 3.25 |
| 0.25 | 1.98 | 1.15 |
| 0.30 | 0.98 | 0.706 |
| 0.35 | 0.778 | 0.638 |
| 0.40 | 0.793 | 0.644 |
| 0.45 | 0.875 | 0.671 |
| 0.50 | 1 | 0.722 |
| 0.55 | 1.17 | 0.804 |
| 0.60 | 1.4 | 0.927 |
| 0.65 | 1.67 | 1.12 |
| 0.70 | 1.94 | 1.55 |
| 0.75 | 2.28 | 2.99 |
| 0.80 | 3.94 | 8.95 |
| 0.85 | 14.6 | 32.4 |

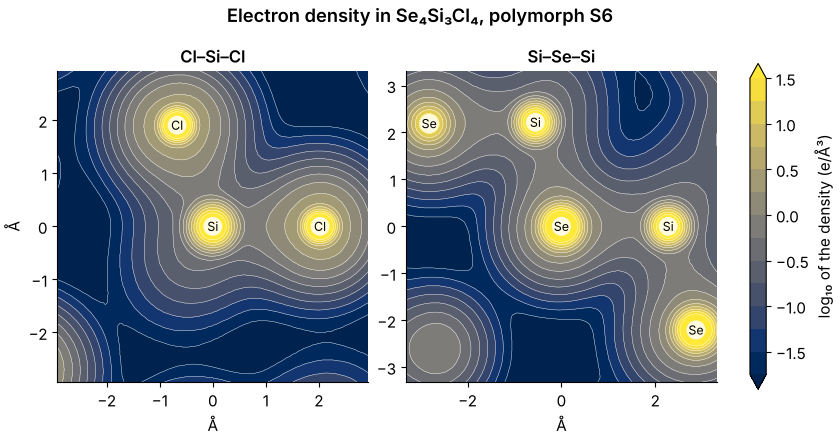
The density of all electrons in planes through Cl–Si–Cl and Si–Se–Si, with contours a quarter of a decade apart. Atoms within 0.35 Å of a plane are labelled.

The electron localisation function, ELF, is near 1 where electrons pair, 0.5 in a uniform gas, and near 0 between closed shells. It was found from the smooth valence orbitals on a grid of 40×48×80 points, so it is only qualitative near a nucleus, and means nothing inside the cores. These are its values along the same lines.

| Share | Si–Cl | Si–Se |
| --- | --- | --- |
| 0.25 | 0.60 | 0.74 |
| 0.30 | 0.76 | 0.85 |
| 0.35 | 0.83 | 0.89 |
| 0.40 | 0.86 | 0.90 |
| 0.45 | 0.88 | 0.90 |
| 0.50 | 0.87 | 0.89 |
| 0.55 | 0.87 | 0.88 |
| 0.60 | 0.85 | 0.86 |
| 0.65 | 0.83 | 0.83 |
| 0.70 | 0.78 | 0.79 |
| 0.75 | 0.67 | 0.72 |

| Pair | Mean ELF where the density is least |
| --- | --- |
| Si–Cl | 0.85 |
| Si–Se | 0.89 |

Only the outer shell of Si counts in this ELF, which raises it beside that element even where a bond is ionic. A high value there doesn't show covalent bonding.

Its maxima above 0.6 that lie over 0.45 Å from every nucleus mark bonding pairs, lone pairs, or the closed outer shell of an anion or a cation. One this close to a heavy atom can lie inside its core. In a void with almost no density the function is unreliable. Those over 0.5 Å beyond the nearest atom's covalent radius aren't listed. This is the highest beside each site.

| Nearest site | ELF | Fractional position | Distance (Å) | Next nearest | Its distance (Å) |
| --- | --- | --- | --- | --- | --- |
| Se4 | 0.94 | 0.050 0.979 0.888 | 0.89 | Si2 | 2.67 |
| Se3 | 0.94 | 0.675 0.688 0.788 | 0.92 | Si1 | 2.74 |
| Se1 | 0.94 | 0.750 0.146 0.850 | 0.92 | Si1 | 2.76 |
| Se2 | 0.94 | 0.250 0.417 0.850 | 0.91 | Si2 | 2.74 |
| Cl1 | 0.91 | 0.925 0.354 0.375 | 0.77 | Si3 | 2.41 |
| Cl3 | 0.91 | 0.475 0.979 0.412 | 0.80 | Si3 | 2.37 |
| Cl2 | 0.91 | 0.325 0.479 0.412 | 0.80 | Si3 | 2.42 |
| Cl4 | 0.91 | 0.150 0.312 0.588 | 0.77 | Si3 | 2.37 |
| Si1 | 0.90 | 0.300 0.875 0.912 | 0.98 | Se4 | 1.32 |
| Si2 | 0.90 | 0.800 0.667 0.912 | 0.99 | Se3 | 1.32 |
| Si3 | 0.87 | 0.825 0.250 0.488 | 0.93 | Cl1 | 1.10 |

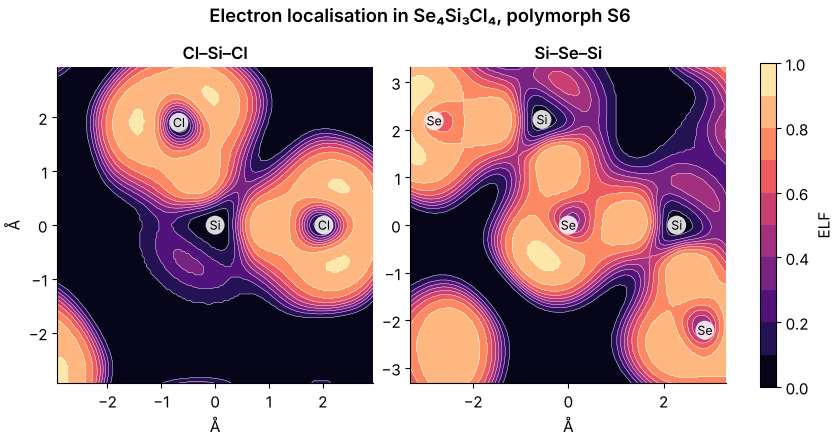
The electron localisation function of the valence electrons in planes through Cl–Si–Cl and Si–Se–Si. Atoms within 0.35 Å of a plane are labelled, and values inside their cores mean nothing. Any specks or ragged edges where the density is low are numerical noise.

VASP averages an electron's electrostatic energy in the smooth density over a small sphere round each nucleus. Between atoms of one element, a lower energy tends to bind the core electrons more tightly. It isn't a core level, which also feels exchange and correlation, and the true shape of the atom's own shells inside its sphere. So calculated core levels can split by more or less. These are VASP's values in eV, with the atoms in order of atomic number.

```
 average (electrostatic) potential at core
       1 -91.2367       2 -91.2603       3 -92.3512       4 -92.3512       5 -91.2367
       6 -91.2603       7-152.4845       8-152.4804       9-152.5031      10-152.4658
      11-152.5031      12-152.4658      13-152.4804      14-152.4845      15 -60.2912
      16 -60.3075      17 -60.2912      18 -60.3075      19 -60.2700      20 -60.2693
      21 -60.2693      22 -60.2700
```

| Site | Energy at the core (eV) | Below the element's mean (eV) | Madelung potential of the Bader charges (V) | Of the nominal charges (V) |
| --- | --- | --- | --- | --- |
| Si1 | -91.237 | -0.38 | -14.71 | +70.37 |
| Si2 | -91.260 | -0.36 | -14.85 | +70.97 |
| Si3 | -92.351 | +0.74 | -23.76 | -14.80 |
| Se1 | -60.291 | +0.01 | +12.42 | -9.26 |
| Se2 | -60.307 | +0.02 | +11.76 | -7.86 |
| Se3 | -60.270 | -0.01 | +11.94 | -11.21 |
| Se4 | -60.269 | -0.02 | +12.01 | -11.50 |
| Cl1 | -152.484 | 0.00 | +8.24 | -28.09 |
| Cl2 | -152.480 | 0.00 | +7.77 | -25.11 |
| Cl3 | -152.503 | +0.02 | +8.32 | -25.86 |
| Cl4 | -152.466 | -0.02 | +8.30 | -27.63 |

The Madelung potentials are Ewald sums over point charges at the other nuclei. A higher one binds electrons more tightly, but it leaves out the atom's own charge and the shapes of its neighbours, so it need not follow small shifts. Their energy, E = ½ Σ qV, is -9.32 eV per atom with the Bader charges and -25.40 with the nominal ones.

## Thermal expansion and heat capacity of polymorph S6

The phonons here are calculated in the learned interatomic potential that was used for the structure search.

A harmonic crystal doesn't expand. A real one does because its frequencies change with strain, so that straining it can lower the phonons' free energy at the cost of some elastic energy. Two routes are taken. The first expands to first order about the static structure, which gives every direction. The second finds the least of the free energy over several volumes, which also gives the bulk modulus against temperature, but it keeps the static shape of the cell at each volume. Neither includes the change of frequency that the phonons' own amplitudes bring.

### Polymorph S6

The structure (P-1, 22 atoms) was taken from DFT and relaxed again in the learned potential, since phonons need a structure at rest in the forces that are used. Its volume went from 27.879 to 27.331 Å³ per atom, a change of −2.0%, and the furthest that an atom moved within the cell was 0.039 Å. The conventional cell is then a = 6.174, b = 7.878 and c = 12.762 Å, with α = 82.2°, β = 78.0° and γ = 89.9°.

The force constants come from moving each of the 22 atoms of the primitive cell by ±0.02 Å along three axes, in a supercell of 1584 atoms. On a mesh of 12×10×6 wave vectors, which avoids Γ, the frequencies reach 19.49 THz and average 6.90 THz. As interpolated, the lowest is imaginary, at 0.05i THz, and the 0.01% of the modes that are imaginary or under 0.1 THz are left out of every sum.

The softest interpolated modes were calculated again in supercells that hold their wave vectors, which are given in the conventional cell's reciprocal axes.

| q | Atoms in the supercell | Lowest mode as interpolated (THz) | Calculated directly (THz) |
| --- | --- | --- | --- |
| (−1/31, −2/31, −3/31) | 682 | 0.06i | 0.12 |

The mesh's modes are spread as follows, per atom of the crystal. Each mode is divided among the elements by their shares of its kinetic energy.

| Frequency (THz) | All | Si | Cl | Se |
| --- | --- | --- | --- | --- |
| 0.00 to 0.65 | 0.0322 | 0.0049 | 0.0128 | 0.0145 |
| 0.65 to 1.30 | 0.2807 | 0.0295 | 0.1838 | 0.0674 |
| 1.30 to 1.95 | 0.4616 | 0.0350 | 0.2811 | 0.1454 |
| 1.95 to 2.60 | 0.1830 | 0.0146 | 0.0209 | 0.1475 |
| 2.60 to 3.25 | 0.1360 | 0.0112 | 0.0005 | 0.1242 |
| 3.25 to 3.90 | 0.1239 | 0.0145 | 0.0002 | 0.1091 |
| 3.90 to 4.55 | 0.1976 | 0.0169 | 0.0752 | 0.1056 |
| 4.55 to 5.20 | 0.1835 | 0.0092 | 0.1066 | 0.0676 |
| 5.20 to 5.85 | 0.0379 | 0.0043 | 0.0001 | 0.0335 |
| 5.85 to 6.50 | 0.0780 | 0.0074 | 0.0327 | 0.0379 |
| 6.50 to 7.15 | 0.2856 | 0.0399 | 0.1932 | 0.0525 |
| 7.15 to 7.80 | 0.0909 | 0.0008 | 0.0001 | 0.0900 |
| 10.40 to 11.05 | 0.0292 | 0.0231 | 0.0000 | 0.0060 |
| 11.05 to 11.70 | 0.0626 | 0.0511 | 0.0000 | 0.0115 |
| 11.70 to 12.34 | 0.0926 | 0.0731 | 0.0000 | 0.0194 |
| 12.34 to 12.99 | 0.1378 | 0.0381 | 0.0909 | 0.0087 |
| 12.99 to 13.64 | 0.0773 | 0.0646 | 0.0001 | 0.0127 |
| 13.64 to 14.29 | 0.0840 | 0.0699 | 0.0000 | 0.0140 |
| 14.29 to 14.94 | 0.0652 | 0.0541 | 0.0000 | 0.0110 |
| 14.94 to 15.59 | 0.0879 | 0.0756 | 0.0001 | 0.0122 |
| 17.54 to 18.19 | 0.0273 | 0.0178 | 0.0095 | 0.0000 |
| 18.19 to 18.84 | 0.1965 | 0.1296 | 0.0668 | 0.0000 |
| 18.84 to 19.49 | 0.0490 | 0.0328 | 0.0161 | 0.0000 |

#### Heat capacity and entropy

With x = hν/kT, a mode adds k·x²eˣ/(eˣ − 1)² to the heat capacity, k[x/(eˣ − 1) − ln(1 − e⁻ˣ)] to the entropy, and hν/2 + kT ln(1 − e⁻ˣ) to the free energy. These are averaged over the mesh, and given per atom. The mean square frequency is 79.77 THz², which corresponds to a Debye temperature of (h/k)·√(5⟨ν²⟩/3) = 553 K.

| T (K) | Free energy (meV) | Energy (meV) | Entropy (k) | Cv (k) | Cv (J/(g K)) |
| --- | --- | --- | --- | --- | --- |
| 0 | 42.81 | 42.81 | 0.0000 | 0.0000 | 0.0000 |
| 30 | 42.48 | 43.48 | 0.3859 | 0.6538 | 0.1103 |
| 40 | 42.06 | 44.14 | 0.6046 | 0.8701 | 0.1468 |
| 50 | 41.44 | 44.97 | 0.8189 | 1.0521 | 0.1776 |
| 75 | 39.13 | 47.64 | 1.3166 | 1.4062 | 0.2373 |
| 100 | 35.81 | 50.96 | 1.7583 | 1.6655 | 0.2811 |
| 125 | 31.59 | 54.78 | 2.1528 | 1.8709 | 0.3157 |
| 150 | 26.56 | 59.00 | 2.5093 | 2.0406 | 0.3444 |
| 200 | 14.37 | 68.38 | 3.1342 | 2.3000 | 0.3882 |
| 250 | −0.32 | 78.70 | 3.6679 | 2.4791 | 0.4184 |
| 300 | −17.14 | 89.67 | 4.1315 | 2.6029 | 0.4393 |
| 350 | −35.84 | 101.08 | 4.5397 | 2.6899 | 0.4540 |
| 400 | −56.20 | 112.81 | 4.9031 | 2.7525 | 0.4645 |
| 450 | −78.04 | 124.77 | 5.2301 | 2.7985 | 0.4723 |
| 500 | −101.22 | 136.91 | 5.5269 | 2.8332 | 0.4781 |
| 600 | −151.16 | 161.55 | 6.0480 | 2.8807 | 0.4861 |
| 700 | −205.24 | 186.51 | 6.4944 | 2.9107 | 0.4912 |
| 800 | −262.93 | 211.68 | 6.8845 | 2.9307 | 0.4946 |
| 900 | −323.77 | 237.00 | 7.2305 | 2.9448 | 0.4970 |
| 1000 | −387.44 | 262.42 | 7.5414 | 2.9550 | 0.4987 |

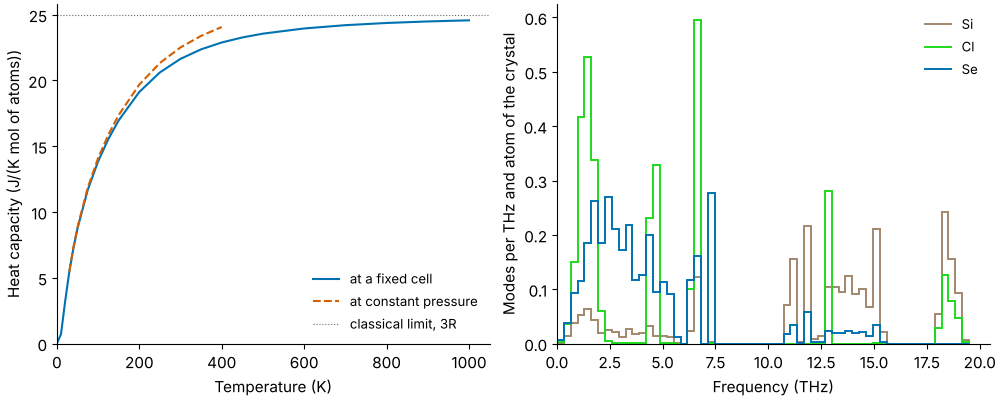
The lattice's heat capacity in S6 (left), and the density of the phonons from which it comes, divided among the elements by their shares of each mode's kinetic energy (right). The curve at constant pressure ends before the strain from warming passes 1.7% in the mean or 3% in one direction.

#### Stiffness

The cell was strained by ±0.6% in each of the six Voigt directions, with shears as engineering strains, and its atoms were relaxed each time. x, y and z are the Cartesian axes in which the conventional cell's unit vectors are a = (1.000, 0.000, −0.003), b = (0.001, 1.000, 0.001), c = (0.211, 0.134, 0.968). Stresses are in GPa, and positive in tension.

| Strain | xx | yy | zz | yz | xz | xy | Energy (meV/atom) | Largest shift (Å) |
| --- | --- | --- | --- | --- | --- | --- | --- | --- |
| +xx | 0.243 | 0.075 | 0.009 | 0.000 | −0.002 | −0.002 | 0.126 | 0.018 |
| −xx | −0.258 | −0.081 | −0.009 | 0.000 | 0.002 | 0.002 | 0.131 | 0.018 |
| +yy | 0.076 | 0.090 | 0.031 | −0.002 | 0.003 | 0.000 | 0.046 | 0.012 |
| −yy | −0.080 | −0.096 | −0.032 | 0.002 | −0.004 | 0.000 | 0.049 | 0.012 |
| +zz | 0.009 | 0.030 | 0.102 | 0.010 | 0.002 | 0.003 | 0.053 | 0.019 |
| −zz | −0.009 | −0.033 | −0.112 | −0.011 | −0.003 | −0.003 | 0.056 | 0.019 |
| +yz | −0.001 | −0.002 | 0.009 | 0.030 | 0.004 | 0.003 | 0.016 | 0.009 |
| −yz | 0.000 | 0.001 | −0.011 | −0.031 | −0.005 | −0.003 | 0.016 | 0.009 |
| +xz | −0.002 | 0.003 | 0.002 | 0.004 | 0.010 | −0.003 | 0.005 | 0.010 |
| −xz | 0.003 | −0.003 | −0.003 | −0.004 | −0.009 | 0.002 | 0.005 | 0.010 |
| +xy | −0.003 | −0.002 | 0.003 | 0.003 | −0.003 | 0.096 | 0.049 | 0.007 |
| −xy | 0.000 | −0.001 | −0.003 | −0.003 | 0.003 | −0.096 | 0.049 | 0.007 |

Each column of the stiffness is the difference between two such stresses over 0.012. So C₁₁ = (0.243 − (−0.258))/0.012 = 41.8 GPa. Making the matrix symmetric and giving it the relaxed structure's symmetry changes no entry by more than 0.1 GPa.

| C (GPa) | xx | yy | zz | yz | xz | xy |
| --- | --- | --- | --- | --- | --- | --- |
| xx | 41.8 | 13.0 | 1.5 | −0.1 | −0.4 | −0.3 |
| yy | 13.0 | 15.5 | 5.3 | −0.3 | 0.6 | 0.0 |
| zz | 1.5 | 5.3 | 17.9 | 1.7 | 0.4 | 0.5 |
| yz | −0.1 | −0.3 | 1.7 | 5.1 | 0.7 | 0.4 |
| xz | −0.4 | 0.6 | 0.4 | 0.7 | 1.6 | −0.4 |
| xy | −0.3 | 0.0 | 0.5 | 0.4 | −0.4 | 16.0 |

Its least eigenvalue is 1.3 GPa, so it resists every strain. Its inverse is the compliance S, and one over the sum of S's upper left nine entries is the static bulk modulus under even pressure, 10.5 GPa.

#### Grüneisen parameters

The force constants were calculated again in each of the twelve strained cells. A mode with eigenvector e and angular frequency ω then has γᵢ = −⟨e|∂D/∂εᵢ|e⟩/(2ω²) = −∂ln ω/∂εᵢ, where D is the dynamical matrix, and its volume parameter is the mean of γ along x, y and z. The optical modes at Γ are these. Modes within 0.005 THz share their mean. No separate long-range electric term is added to the phonons, so the splitting of longitudinal from transverse optical modes is missing at Γ and rough near it.

| Mode | THz | Mostly | γ xx | γ yy | γ zz | γ volume |
| --- | --- | --- | --- | --- | --- | --- |
| 4 | 0.39 | Cl 57% | −0.57 | 2.79 | 5.11 | 2.44 |
| 5 | 0.81 | Cl 58% | 1.96 | 2.65 | 6.86 | 3.82 |
| 6 | 1.20 | Cl 97% | 8.81 | 3.13 | 0.72 | 4.22 |
| 7 | 1.24 | Cl 95% | 2.15 | 3.37 | 4.75 | 3.42 |
| 8 | 1.35 | Cl 81% | 3.68 | 4.66 | 1.79 | 3.38 |
| 9 | 1.41 | Cl 80% | 2.32 | 3.87 | 4.26 | 3.48 |
| 10 | 1.42 | Se 74% | 1.23 | 1.89 | 1.51 | 1.54 |
| 11 | 1.50 | Cl 99% | 6.39 | 3.78 | 1.80 | 3.99 |
| 12 | 1.61 | Cl 82% | 2.12 | 3.27 | 5.35 | 3.58 |
| 13 | 1.63 | Cl 66% | 2.26 | 5.15 | 1.71 | 3.04 |
| 14 | 1.69 | Cl 91% | 2.29 | 1.95 | 3.77 | 2.67 |
| 15 | 1.70 | Se 57% | 2.12 | 2.38 | 2.14 | 2.21 |
| 16 | 1.80 | Cl 80% | 1.59 | 0.65 | 5.14 | 2.46 |
| 17 | 1.87 | Cl 73% | 0.84 | 2.32 | 5.73 | 2.96 |
| 18 | 2.15 | Se 96% | 2.20 | 0.76 | 0.45 | 1.14 |
| 19 | 2.16 | Se 95% | 1.76 | 1.22 | 0.93 | 1.30 |
| 20 | 2.24 | Se 93% | 3.00 | 0.60 | 0.11 | 1.24 |
| 21 | 2.44 | Se 79% | 0.02 | 0.21 | 1.02 | 0.41 |
| 22 | 2.71 | Se 91% | 2.05 | 0.84 | 0.17 | 1.02 |
| 23 | 2.91 | Se 83% | 1.78 | 0.75 | 0.28 | 0.93 |
| 24 | 3.04 | Se 96% | 0.61 | 0.77 | 0.07 | 0.48 |
| 25 | 3.26 | Se 88% | 0.48 | 0.38 | 0.23 | 0.36 |
| 26 | 3.27 | Se 92% | 0.09 | 0.37 | 0.46 | 0.31 |
| 27 | 3.78 | Se 87% | 0.49 | 0.19 | 0.17 | 0.28 |
| 28 | 4.06 | Se 88% | 0.47 | 0.03 | 0.13 | 0.21 |
| 29 | 4.42 | Cl 67% | 0.13 | 0.13 | 0.02 | 0.09 |
| 30 | 4.45 | Se 53% | 0.05 | 0.12 | 0.11 | 0.10 |
| 31 | 4.60 | Cl 100% | 0.24 | 0.34 | 0.59 | 0.39 |
| 32 | 4.60 | Cl 94% | 0.24 | 0.34 | 0.59 | 0.39 |
| 33 | 4.66 | Cl 100% | 0.47 | 0.43 | 0.44 | 0.44 |
| 34 | 4.79 | Se 87% | −0.05 | −0.07 | 0.02 | −0.04 |
| 35 | 5.14 | Se 89% | 0.50 | 0.14 | 0.06 | 0.23 |
| 36 | 5.59 | Se 88% | 0.33 | 0.04 | −0.02 | 0.12 |
| 37 | 6.27 | Se 99% | 0.47 | 0.32 | 0.13 | 0.31 |
| 38 | 6.46 | Cl 81% | 0.02 | 0.01 | −0.05 | 0.00 |
| 39 | 6.56 | Cl 83% | 0.19 | 0.05 | 0.14 | 0.13 |
| 40 | 6.57 | Cl 82% | 0.20 | 0.06 | −0.02 | 0.08 |
| 41 | 6.64 | Cl 81% | 0.08 | 0.06 | 0.07 | 0.07 |
| 42 | 6.65 | Cl 83% | 0.08 | 0.06 | 0.07 | 0.07 |
| 43 | 6.65 | Cl 83% | 0.04 | 0.14 | 0.08 | 0.09 |
| 44 | 6.78 | Se 96% | 0.26 | 0.11 | 0.13 | 0.17 |
| 45 | 7.26 | Se 99% | 0.34 | 0.19 | 0.07 | 0.20 |
| 46 | 7.41 | Se 99% | 0.22 | 0.08 | 0.12 | 0.14 |
| 47 | 10.88 | Si 78% | 0.12 | 0.30 | 0.05 | 0.16 |
| 48 | 11.27 | Si 83% | 0.06 | 0.19 | 0.06 | 0.10 |
| 49 | 11.64 | Si 76% | 0.53 | 0.27 | 0.10 | 0.30 |
| 50 | 11.80 | Si 80% | 0.62 | 0.17 | 0.11 | 0.30 |
| 51 | 12.11 | Si 82% | 0.77 | 0.08 | 0.02 | 0.29 |
| 52 | 12.74 | Cl 100% | 0.07 | 0.05 | 0.08 | 0.07 |
| 53 | 12.74 | Cl 100% | 0.07 | 0.06 | 0.08 | 0.07 |
| 54 | 13.29 | Si 85% | 0.12 | 0.40 | 0.05 | 0.19 |
| 55 | 13.57 | Si 87% | 0.64 | 0.35 | 0.10 | 0.37 |
| 56 | 13.64 | Si 83% | 0.49 | 0.03 | −0.03 | 0.17 |
| 57 | 14.34 | Si 79% | 0.27 | 0.06 | 0.08 | 0.14 |
| 58 | 14.52 | Si 86% | 0.34 | −0.04 | 0.05 | 0.12 |
| 59 | 14.96 | Si 88% | 0.45 | 0.00 | −0.02 | 0.14 |
| 60 | 15.12 | Si 81% | 0.25 | 0.08 | 0.00 | 0.11 |
| 61 | 18.17 | Si 65% | 0.04 | 0.02 | −0.02 | 0.01 |
| 62 | 18.20 | Si 66% | −0.05 | 0.04 | 0.04 | 0.01 |
| 63 | 18.25 | Si 65% | 0.02 | 0.00 | 0.04 | 0.02 |
| 64 | 18.38 | Si 65% | 0.00 | 0.01 | 0.05 | 0.02 |
| 65 | 18.59 | Si 66% | 0.04 | 0.00 | 0.06 | 0.03 |
| 66 | 18.92 | Si 67% | 0.07 | 0.08 | −0.04 | 0.04 |

Over the whole mesh, with the branches numbered by frequency at each wave vector:

| Branch | Range (THz) | Mean γ | Its standard deviation | Heat capacity at 300 K (k) | Mostly |
| --- | --- | --- | --- | --- | --- |
| 1 | 0.05i to 0.95 | 2.72 | 0.65 | 0.993 | Cl 54% |
| 2 | 0.16 to 1.06 | 2.91 | 0.60 | 0.999 | Cl 59% |
| 3 | 0.31 to 1.16 | 2.96 | 0.57 | 0.998 | Cl 53% |
| 4 | 0.44 to 1.23 | 3.13 | 0.56 | 0.998 | Cl 62% |
| 5 | 0.73 to 1.27 | 3.11 | 0.55 | 0.997 | Cl 63% |
| 6 | 1.10 to 1.33 | 3.30 | 0.51 | 0.997 | Cl 75% |
| 7 | 1.18 to 1.37 | 3.10 | 0.48 | 0.997 | Cl 71% |
| 8 | 1.25 to 1.43 | 3.18 | 0.42 | 0.996 | Cl 73% |
| 9 | 1.29 to 1.50 | 3.09 | 0.53 | 0.996 | Cl 64% |
| 10 | 1.37 to 1.57 | 2.95 | 0.52 | 0.995 | Cl 64% |
| 11 | 1.42 to 1.65 | 3.14 | 0.38 | 0.995 | Cl 70% |
| 12 | 1.45 to 1.69 | 3.09 | 0.37 | 0.995 | Cl 68% |
| 13 | 1.47 to 1.73 | 2.90 | 0.43 | 0.994 | Cl 64% |
| 14 | 1.55 to 1.79 | 2.62 | 0.38 | 0.994 | Cl 58% |
| 15 | 1.58 to 1.86 | 2.28 | 0.31 | 0.993 | Se 57% |
| 16 | 1.68 to 1.97 | 2.31 | 0.53 | 0.993 | Cl 48% |
| 17 | 1.83 to 2.04 | 2.38 | 0.59 | 0.992 | Cl 57% |
| 18 | 1.91 to 2.16 | 2.20 | 0.49 | 0.991 | Cl 50% |
| 19 | 2.00 to 2.41 | 1.15 | 0.26 | 0.990 | Se 90% |
| 20 | 2.15 to 2.46 | 0.93 | 0.24 | 0.988 | Se 91% |
| 21 | 2.35 to 2.82 | 0.77 | 0.19 | 0.987 | Se 88% |
| 22 | 2.51 to 2.87 | 0.71 | 0.24 | 0.985 | Se 91% |
| 23 | 2.77 to 3.03 | 0.58 | 0.14 | 0.982 | Se 91% |
| 24 | 2.91 to 3.17 | 0.61 | 0.10 | 0.981 | Se 93% |
| 25 | 3.20 to 3.66 | 0.30 | 0.11 | 0.976 | Se 89% |
| 26 | 3.26 to 3.71 | 0.30 | 0.06 | 0.975 | Se 89% |
| 27 | 3.63 to 4.17 | 0.20 | 0.05 | 0.969 | Se 86% |
| 28 | 3.83 to 4.28 | 0.20 | 0.07 | 0.965 | Se 87% |
| 29 | 4.26 to 4.43 | 0.08 | 0.02 | 0.960 | Se 81% |
| 30 | 4.33 to 4.49 | 0.14 | 0.06 | 0.959 | Cl 66% |
| 31 | 4.42 to 4.59 | 0.24 | 0.07 | 0.958 | Cl 82% |
| 32 | 4.47 to 4.64 | 0.33 | 0.11 | 0.957 | Cl 84% |
| 33 | 4.59 to 4.72 | 0.37 | 0.09 | 0.956 | Cl 83% |
| 34 | 4.61 to 4.78 | 0.38 | 0.18 | 0.954 | Cl 75% |
| 35 | 4.75 to 5.37 | 0.19 | 0.07 | 0.948 | Se 85% |
| 36 | 4.93 to 5.58 | 0.20 | 0.05 | 0.943 | Se 88% |
| 37 | 6.27 to 6.50 | 0.20 | 0.08 | 0.917 | Se 80% |
| 38 | 6.46 to 6.52 | 0.04 | 0.06 | 0.915 | Cl 70% |
| 39 | 6.50 to 6.57 | 0.05 | 0.03 | 0.914 | Cl 76% |
| 40 | 6.54 to 6.61 | 0.12 | 0.04 | 0.913 | Cl 57% |
| 41 | 6.59 to 6.65 | 0.09 | 0.03 | 0.912 | Cl 74% |
| 42 | 6.60 to 6.67 | 0.10 | 0.04 | 0.911 | Cl 66% |
| 43 | 6.65 to 6.70 | 0.10 | 0.03 | 0.910 | Cl 74% |
| 44 | 6.67 to 6.78 | 0.13 | 0.03 | 0.909 | Cl 65% |
| 45 | 7.26 to 7.33 | 0.16 | 0.02 | 0.894 | Se 99% |
| 46 | 7.37 to 7.41 | 0.16 | 0.01 | 0.891 | Se 99% |
| 47 | 10.89 to 11.09 | 0.12 | 0.02 | 0.777 | Si 80% |
| 48 | 11.07 to 11.26 | 0.12 | 0.01 | 0.771 | Si 82% |
| 49 | 11.67 to 11.84 | 0.29 | 0.01 | 0.750 | Si 78% |
| 50 | 11.78 to 12.05 | 0.29 | 0.01 | 0.747 | Si 79% |
| 51 | 12.18 to 12.74 | 0.11 | 0.08 | 0.717 | Cl 78% |
| 52 | 12.73 to 12.75 | 0.07 | 0.00 | 0.715 | Cl 99% |
| 53 | 12.74 to 12.99 | 0.21 | 0.08 | 0.711 | Si 63% |
| 54 | 12.96 to 13.34 | 0.23 | 0.04 | 0.701 | Si 83% |
| 55 | 13.40 to 13.97 | 0.18 | 0.08 | 0.684 | Si 84% |
| 56 | 13.61 to 14.08 | 0.17 | 0.04 | 0.675 | Si 84% |
| 57 | 14.18 to 14.74 | 0.13 | 0.03 | 0.657 | Si 82% |
| 58 | 14.27 to 14.83 | 0.15 | 0.02 | 0.648 | Si 83% |
| 59 | 14.84 to 15.28 | 0.17 | 0.02 | 0.630 | Si 87% |
| 60 | 15.09 to 15.33 | 0.16 | 0.02 | 0.624 | Si 86% |
| 61 | 18.11 to 18.32 | 0.01 | 0.01 | 0.516 | Si 65% |
| 62 | 18.21 to 18.38 | 0.02 | 0.00 | 0.513 | Si 66% |
| 63 | 18.25 to 18.53 | 0.02 | 0.00 | 0.509 | Si 66% |
| 64 | 18.38 to 18.70 | 0.03 | 0.00 | 0.503 | Si 66% |
| 65 | 18.58 to 18.90 | 0.03 | 0.01 | 0.497 | Si 67% |
| 66 | 18.85 to 19.49 | 0.05 | 0.01 | 0.487 | Si 67% |

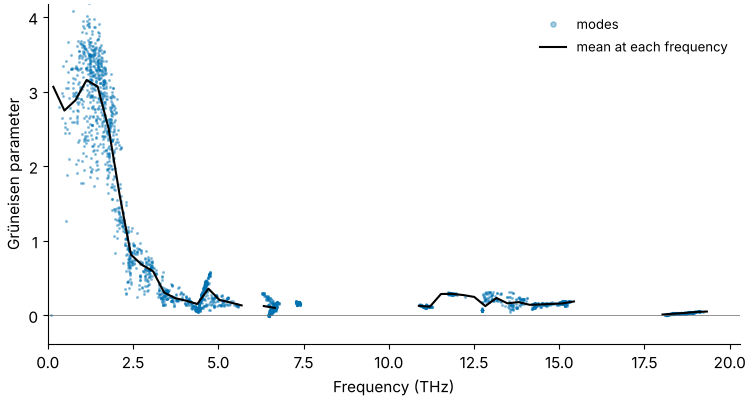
The volume Grüneisen parameters of 2,500 modes of S6 picked at random from the mesh, of which 8 lie outside the plot. A positive one softens as the crystal swells. Modes with a negative one hold 0.5% of the heat capacity at 300 K.

#### Expansion to first order

Warming at a fixed cell builds up a thermal pressure, positive in compression, whose slope with temperature is Σ c·γᵢ/V over the modes, where c is a mode's heat capacity. Letting the cell yield turns that into α = S·Σ c·γ/V. At 300 K, Cv = 2.6029 k per atom and V = 27.331 Å³ per atom, so Cv/V = 1.3148 MPa/K.

| Direction | γ, weighted by heat capacity | Thermal pressure's slope (MPa/K) | α (10⁻⁶/K) |
| --- | --- | --- | --- |
| xx | 1.219 | 1.602 | 20.50 |
| yy | 1.029 | 1.353 | 50.54 |
| zz | 0.972 | 1.278 | 57.60 |
| yz | −0.042 | −0.055 | −25.69 |
| xz | 0.008 | 0.010 | −9.71 |
| xy | −0.002 | −0.003 | −1.16 |

The first three add up to a volume coefficient of 128.6×10⁻⁶/K, and the shears are engineering strains. The tensor's principal values are 19.7, 41.3, 67.7×10⁻⁶/K. Zero-point motion alone swells the static cell by 0.62% in volume. The heat capacity at constant pressure adds T·V·α·C·α, which is 0.1046 k per atom at 300 K.

| T (K) | γ = αBV/Cv | α along a (10⁻⁶/K) | along b | along c | α volume | Volume over the static one (%) | Cp (J/(K mol of atoms)) |
| --- | --- | --- | --- | --- | --- | --- | --- |
| 30 | 2.478 | 9.23 | 34.98 | 26.66 | 78.26 | 0.724 | 5.468 |
| 40 | 2.228 | 11.86 | 40.30 | 33.85 | 93.66 | 0.811 | 7.295 |
| 50 | 2.024 | 13.58 | 43.28 | 38.30 | 102.86 | 0.909 | 8.840 |
| 75 | 1.683 | 16.00 | 46.76 | 43.98 | 114.35 | 1.183 | 11.863 |
| 100 | 1.486 | 17.28 | 48.25 | 46.52 | 119.53 | 1.476 | 14.097 |
| 125 | 1.355 | 18.12 | 49.05 | 47.88 | 122.45 | 1.779 | 15.882 |
| 150 | 1.261 | 18.75 | 49.54 | 48.72 | 124.33 | 2.087 | 17.371 |
| 200 | 1.139 | 19.61 | 50.09 | 49.66 | 126.59 | 2.715 | 19.684 |
| 250 | 1.068 | 20.16 | 50.37 | 50.16 | 127.86 | 3.352 | 21.328 |
| 300 | 1.023 | 20.52 | 50.53 | 50.46 | 128.64 | 3.993 | 22.512 |
| 350 | 0.994 | 20.77 | 50.63 | 50.65 | 129.15 | 4.638 | 23.389 |
| 400 | 0.974 | 20.94 | 50.69 | 50.78 | 129.50 | 5.284 | 24.062 |

Under 30 K the mesh is too coarse for the few modes that count. By 450 K the strain from warming has passed 1.7% in the mean or 3% in one direction, and a theory of first order gives no value.

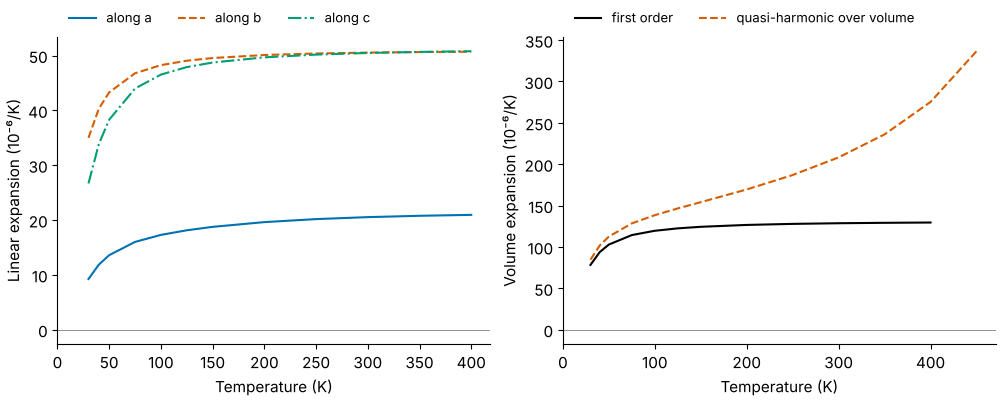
The coefficients of thermal expansion of S6, along the conventional cell's axes to first order (left) and of its volume (right). The first-order curves end before the strain from warming passes 1.7% in the mean or 3% in one direction. The quasi-harmonic curve ends where its least free energy leaves the volumes in the fit, or at 1,000 K.

#### The quasi-harmonic approximation over volume

At each of these volumes the cell's shape and the atoms were relaxed in the static potential, and the phonons were calculated again. Energies are in meV per atom, the static one being measured from the static minimum.

| Change (%) | Volume (Å³/atom) | Static energy | Static pressure (GPa) | Lowest mode (THz) | Mean (THz) | Phonons' free energy at 0 K | 300 K | 600 K | 900 K | In the fit |
| --- | --- | --- | --- | --- | --- | --- | --- | --- | --- | --- |
| −3.5 | 26.375 | 1.22 | 0.434 | 0.02 | 6.971 | 43.25 | −14.55 | −146.05 | −316.14 | yes |
| −2.0 | 26.785 | 0.38 | 0.230 | 0.02 | 6.940 | 43.05 | −15.66 | −148.24 | −319.41 | yes |
| −1.0 | 27.058 | 0.09 | 0.110 | 0.04i | 6.920 | 42.93 | −16.41 | −149.72 | −321.62 | yes |
| 0.0 | 27.331 | 0.00 | 0.000 | 0.04i | 6.901 | 42.81 | −17.14 | −151.16 | −323.77 | yes |
| 1.0 | 27.605 | 0.09 | −0.100 | 0.04i | 6.884 | 42.70 | −17.84 | −152.54 | −325.84 | yes |
| 2.0 | 27.878 | 0.34 | −0.190 | 0.06i | 6.867 | 42.60 | −18.55 | −153.94 | −327.94 | yes |
| 3.5 | 28.288 | 0.98 | −0.310 | 0.06i | 6.843 | 42.45 | −19.62 | −156.05 | −331.09 | yes |
| 5.0 | 28.698 | 1.90 | −0.410 | 0.07i | 6.821 | 42.31 | −20.70 | −158.18 | −334.28 | yes |
| 7.0 | 29.245 | 3.49 | −0.515 | 0.08i | 6.794 | 42.15 | −22.13 | −161.03 | −338.53 | yes |
| 9.5 | 29.928 | 5.90 | −0.611 | 0.09i | 6.767 | 41.98 | −23.85 | −164.44 | −343.65 | yes |

Modes that are imaginary or under 0.1 THz are left out of the sums, and take their entropy with them. So the fit uses the longest run of volumes round the static one in which a real lowest mode keeps a third of its frequency, the share that is left out changes by under 0.05%, the cell relaxed, and the results lie on smooth curves.

The static energy is fitted by a third-order Birch–Murnaghan curve, which gives the calculated pressures within 0.01 GPa, and the phonons' free energy by a parabola, which misses it at 300 K by at most 0.021 meV per atom. Their sum F is least at the equilibrium volume. There B = V·∂²F/∂V², α = (∂s/∂V)/B with s the entropy, and Cp = Cv + T·V·B·α².

| T (K) | Volume (Å³/atom) | B (GPa) | α volume (10⁻⁶/K) | The same to first order | Cp (J/(K mol of atoms)) |
| --- | --- | --- | --- | --- | --- |
| 0 | 27.5011 | 10.2 | 0.0 | 0.0 | 0.000 |
| 50 | 27.5864 | 9.8 | 112.5 | 102.9 | 8.907 |
| 75 | 27.6708 | 9.5 | 128.4 | 114.3 | 11.932 |
| 100 | 27.7632 | 9.2 | 138.4 | 119.5 | 14.181 |
| 125 | 27.8626 | 8.9 | 146.6 | 122.5 | 15.992 |
| 150 | 27.9675 | 8.6 | 154.1 | 124.3 | 17.515 |
| 200 | 28.1940 | 7.9 | 169.5 | 126.6 | 19.926 |
| 250 | 28.4462 | 7.2 | 186.9 | 127.9 | 21.720 |
| 300 | 28.7278 | 6.5 | 208.3 | 128.6 | 23.127 |
| 350 | 29.0476 | 5.7 | 236.1 | 129.2 | 24.338 |
| 400 | 29.4198 | 4.9 | 275.3 | 129.5 | 25.530 |
| 450 | 29.8692 | 4.0 | 336.6 | none | 26.934 |

By 500 K the least free energy has left the volumes in the fit, and no value is given.

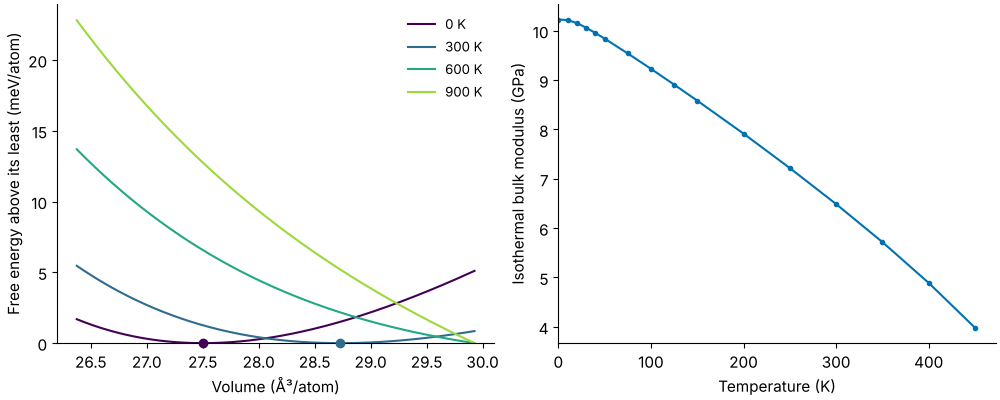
The fitted quasi-harmonic free energy of S6 against volume, each curve measured from its own lowest value, with a dot on each minimum that lies inside the range (left). The bulk modulus is the curvature at the minimum (right).

#### Error bars

The first-order calculation was repeated with a supercell of 660 atoms, a mesh of 10×8×4 and strains of ±1.0%. Its lowest mode is 0.10 THz. At 300 K the two runs give the following.

| Run | α along a (10⁻⁶/K) | along b | along c | α volume | γ = αBV/Cv | Static B (GPa) | Cp (J/(K mol of atoms)) | Entropy (J/(K mol of atoms)) |
| --- | --- | --- | --- | --- | --- | --- | --- | --- |
| Main | 20.52 | 50.53 | 50.46 | 128.64 | 1.02 | 10.46 | 22.51 | 34.35 |
| Repeated | 20.61 | 51.30 | 51.17 | 130.45 | 1.04 | 10.50 | 22.54 | 34.36 |

The fit over volume was repeated without an outer volume.

| Fit | B (GPa) | α volume (10⁻⁶/K) |
| --- | --- | --- |
| All volumes | 6.49 | 208.26 |
| Without the smallest | 6.43 | 210.36 |
| Without the largest | 6.56 | 206.30 |

The potential was tested against r²SCAN+rVV10 in a cell of 22 atoms of S6, at rest and with every atom moved at random by about 0.06 Å along each axis, one way and then the opposite way. The part of the forces that changes sign is harmonic, and the part that keeps its sign is anharmonic.

| Part | DFT's rms force (eV/Å) | The potential's over DFT's, by least squares | Rms miss |
| --- | --- | --- | --- |
| Harmonic | 1.1787 | 1.02 | 2% |
| Anharmonic | 0.2823 | 1.00 | 1% |

Scaling each set of constants to match DFT gives a further row. The expansion goes as the cubic constants over the square of the harmonic ones, γ as their plain ratio, B as the harmonic ones, and the entropy as −1.5R times their logarithm.

| Value | Source | Arithmetic | Change |
| --- | --- | --- | --- |
| Volume expansion, first order (10⁻⁶/K) | supercell, mesh and strain | 130.45 − 128.64 | 1.81 |
| Volume expansion, first order (10⁻⁶/K) | the two theories | 208.26 − 128.64 | 79.62 |
| Volume expansion, first order (10⁻⁶/K) | the potential against DFT | 128.64 × (1.02²/1.00 − 1) | 5.20 |
| Volume expansion, quasi-harmonic over volume (10⁻⁶/K) | the two theories | 128.64 − 208.26 | −79.62 |
| Volume expansion, quasi-harmonic over volume (10⁻⁶/K) | the fit's range | 210.36 − 208.26 | 2.10 |
| Volume expansion, quasi-harmonic over volume (10⁻⁶/K) | the potential against DFT | 208.26 × (1.02²/1.00 − 1) | 8.41 |
| Grüneisen parameter, αBV/Cv | supercell, mesh and strain | 1.04 − 1.02 | 0.02 |
| Grüneisen parameter, αBV/Cv | the two theories | 79.62 × 0.0080, which is BV/Cv in 10⁶ K | 0.64 |
| Grüneisen parameter, αBV/Cv | the potential against DFT | 1.02 × (1.02/1.00 − 1) | 0.02 |
| Cp (J/(K mol of atoms)) | supercell, mesh and strain | 22.54 − 22.51 | 0.03 |
| Cp (J/(K mol of atoms)) | the expansion's bar | 2 × 79.81/128.64 × 0.87, which is Cp − Cv | 1.08 |
| Vibrational entropy (J/(K mol of atoms)) | supercell, mesh and strain | 34.36 − 34.35 | 0.01 |
| Vibrational entropy (J/(K mol of atoms)) | the potential against DFT | 1.5R × ln 1.02 | 0.25 |
| Static bulk modulus (GPa) | supercell, mesh and strain | 10.50 − 10.46 | 0.04 |
| Static bulk modulus (GPa) | the potential against DFT | 10.46 × (1/1.02 − 1) | −0.21 |
| Bulk modulus, quasi-harmonic over volume (GPa) | the fit's range | 6.56 − 6.49 | 0.07 |
| Bulk modulus, quasi-harmonic over volume (GPa) | the potential against DFT | 6.49 × (1/1.02 − 1) | −0.13 |

A value's bar is the root of the sum of the squares of its changes, and at least one in the last place that is printed.

### The polymorph's values

| At 300 K | Value | Error bar | The bar covers |
| --- | --- | --- | --- |
| Volume expansion, first order (10⁻⁶/K) | 128.6 | ±79.8 | supercell, mesh and strain; the two theories; the potential against DFT |
| Volume expansion, quasi-harmonic over volume (10⁻⁶/K) | 208.3 | ±80.1 | the two theories; the fit's range; the potential against DFT |
| Grüneisen parameter, αBV/Cv | 1.02 | ±0.64 | supercell, mesh and strain; the two theories; the potential against DFT |
| Cp (J/(K mol of atoms)) | 22.51 | ±1.08 | supercell, mesh and strain; the expansion's bar |
| Vibrational entropy (J/(K mol of atoms)) | 34.35 | ±0.25 | supercell, mesh and strain; the potential against DFT |
| Static bulk modulus (GPa) | 10.5 | ±0.2 | supercell, mesh and strain; the potential against DFT |
| Bulk modulus, quasi-harmonic over volume (GPa) | 6.5 | ±0.1 | the fit's range; the potential against DFT |
| Cp (J/(g K)) | 0.457 | ±0.022 | supercell, mesh and strain; the expansion's bar |
| Debye temperature of the hot limit, from the mean square frequency (K) | 553 | not calculated | nothing |

The linear expansion of S6 at 300 K, to first order and in 10⁻⁶/K, is:

| Run | Along a | Along b | Along c | Least principal value | Middle | Greatest |
| --- | --- | --- | --- | --- | --- | --- |
| Main | 20.5 | 50.5 | 50.5 | 19.7 | 41.3 | 67.7 |
| Repeated with other settings | 20.6 | 51.3 | 51.2 | 19.6 | 42.4 | 68.4 |

As a test, six supercells were drawn from the harmonic phonons' own distribution of displacements, with zero-point motion. This is the rms force that the harmonic constants miss in them, as a share of the whole, at the first of 100, 300 and 600 K where it passes 40%. The test's supercell is smaller than the phonons', and has harmonic constants of its own. A large share need not shift an element's mean frequency much.

| T (K) | All atoms of S6 | Si | Cl | Se |
| --- | --- | --- | --- | --- |
| 300 | 33% | 23% | 51% | 20% |
| 600 | 46% | 32% | 66% | 27% |

No bar covers anharmonicity beyond the quasi-harmonic level or the functional's error. The test against DFT enters only as overall ratios of the forces in a fixed cell, and strains nothing, so the potential's error can be far over these bars, most of all in the bulk modulus. With the force constants interpolated between the supercell's own wave vectors, S6 has imaginary modes down to 0.06i THz, which are left out of any sum that meets them. At q = (−1/31, −2/31, −3/31) in the conventional cell's reciprocal axes, interpolation gives 0.06i THz, and a supercell that holds that wave vector gives 0.12 THz. So that mode is an artefact of the interpolation. In S6 46% of the rms force at 600 K isn't harmonic, so its values at that temperature and above are rough. For Cl in S6 51% of the rms force isn't harmonic at 300 K, so that element's motion is rough from there. No separate long-range electric term is added to the phonons, so the splitting of longitudinal from transverse optical modes is missing at Γ and rough near it. Values above room temperature assume that the phase survives.

## Thermal conductivity of the lattice of polymorph S6

The phonons here are calculated in the learned interatomic potential that was used for the structure search.

Phonons carry heat in two ways. Each mode travels as a particle until it is scattered, which gives κ = Σ c·v·v·τ/V from its heat capacity c, group velocity v and lifetime τ. Where branches lie closer together than their widths, heat also passes between them like a wave. That second part, the coherence, comes from the terms of the Green–Kubo formula that join two different branches at one wave vector, each weighted by a Lorentzian of their difference in frequency with the sum of their widths. It is negligible in simple crystals, but its share grows with temperature, and it can dominate in large or soft cells. Both need the modes' widths, and so the cubic part of the energy.

### Polymorph S6

The structure (22 atoms in the primitive cell) is at rest in the potential, and its harmonic constants come from a supercell of 1584 atoms.

#### How anharmonic it is

Six supercells were drawn at each temperature from the harmonic phonons' own distribution of displacements, with zero-point motion and without modes under 0.3 THz. The measure is the rms of the force that the harmonic constants miss, over the rms of the whole force. The test's supercell is smaller than the phonons', and has harmonic constants of its own. Perturbation theory is taken here to be rough where that passes 0.4.

| T (K) | All atoms | Si | Cl | Se |
| --- | --- | --- | --- | --- |
| 100 | 0.182 | 0.160 | 0.236 | 0.155 |
| 300 | 0.328 | 0.226 | 0.508 | 0.201 |
| 600 | 0.455 | 0.316 | 0.657 | 0.271 |

#### Third-order force constants

Each atom of the primitive cell was moved by ±0.03 Å along each axis, together with each atom within 6.67 Å of it, in a supercell of 88 atoms. That took 35,496 supercells. From the force F on a third atom, Φ = −[F(+,+) − F(+,−) − F(−,+) + F(−,−)]/(4h²), where h is the step. The constants were kept for the 25,162 ordered sets of three atoms, the first in the primitive cell, that all lie within that range of one another. They should not depend on the order of the three, and averaging over the orders changed them by 0.31%. They should also sum to zero over any one atom, since moving the whole crystal costs nothing. The cut-off breaks that rule slightly, and restoring it changed them by 0.39%.

#### Widths

A mode decays into two others, or merges with one, at a rate given by the golden rule, and its width is that rate over 2π. The sum runs over a mesh of 315 wave vectors, of which 158 are distinct, with tetrahedra for the conservation of energy. Natural isotopes add a width that doesn't depend on temperature. Widths here are full widths in THz, and a lifetime is τ = 1/(2π × width). These are the optical modes at Γ. The rule fails for a mode that is wider than its frequency, and overstates the isotopes' width in a flat branch. No separate long-range electric term is added to the phonons, so the splitting of longitudinal from transverse optical modes is missing at Γ and rough near it.

| Mode | THz | Width at 100 K | 300 K | 600 K | From isotopes | Lifetime at 300 K (ps) |
| --- | --- | --- | --- | --- | --- | --- |
| 4 | 0.39 | 0.0112 | 0.0344 | 0.0689 | 0.0000 | 4.63 |
| 5 | 0.81 | 0.0147 | 0.0453 | 0.0908 | 0.0001 | 3.51 |
| 6 | 1.20 | 0.0098 | 0.0300 | 0.0601 | 0.0023 | 4.94 |
| 7 | 1.24 | 0.0131 | 0.0398 | 0.0798 | 0.0029 | 3.72 |
| 8 | 1.35 | 0.0108 | 0.0326 | 0.0653 | 0.0008 | 4.76 |
| 9 | 1.41 | 0.0062 | 0.0188 | 0.0377 | 0.0008 | 8.13 |
| 10 | 1.42 | 0.0067 | 0.0211 | 0.0425 | 0.0005 | 7.38 |
| 11 | 1.50 | 0.0059 | 0.0178 | 0.0357 | 0.0013 | 8.32 |
| 12 | 1.61 | 0.0134 | 0.0406 | 0.0813 | 0.0015 | 3.78 |
| 13 | 1.63 | 0.0259 | 0.0774 | 0.1549 | 0.0010 | 2.03 |
| 14 | 1.69 | 0.0126 | 0.0383 | 0.0766 | 0.0019 | 3.97 |
| 15 | 1.70 | 0.0157 | 0.0481 | 0.0965 | 0.0010 | 3.24 |
| 16 | 1.80 | 0.0194 | 0.0621 | 0.1253 | 0.0021 | 2.48 |
| 17 | 1.87 | 0.0188 | 0.0573 | 0.1149 | 0.0025 | 2.66 |
| 18 | 2.15 | 0.0084 | 0.0266 | 0.0538 | 0.0006 | 5.84 |
| 19 | 2.16 | 0.0168 | 0.0518 | 0.1041 | 0.0007 | 3.03 |
| 20 | 2.24 | 0.0102 | 0.0329 | 0.0664 | 0.0010 | 4.70 |
| 21 | 2.44 | 0.0125 | 0.0381 | 0.0765 | 0.0012 | 4.04 |
| 22 | 2.71 | 0.0137 | 0.0424 | 0.0855 | 0.0022 | 3.57 |
| 23 | 2.91 | 0.0144 | 0.0440 | 0.0883 | 0.0007 | 3.56 |
| 24 | 3.04 | 0.0099 | 0.0301 | 0.0603 | 0.0026 | 4.87 |
| 25 | 3.26 | 0.0174 | 0.0521 | 0.1044 | 0.0008 | 3.01 |
| 26 | 3.27 | 0.0124 | 0.0389 | 0.0785 | 0.0010 | 3.99 |
| 27 | 3.78 | 0.0141 | 0.0679 | 0.1455 | 0.0009 | 2.31 |
| 28 | 4.06 | 0.0082 | 0.0253 | 0.0509 | 0.0033 | 5.55 |
| 29 | 4.42 | 0.0033 | 0.0099 | 0.0198 | 0.0205 | 5.24 |
| 30 | 4.45 | 0.0058 | 0.0171 | 0.0342 | 0.0089 | 6.12 |
| 31 | 4.60 | 0.0085 | 0.0295 | 0.0600 | 0.0249 | 2.93 |
| 32 | 4.60 | 0.0177 | 0.0625 | 0.1271 | 0.0441 | 1.49 |
| 33 | 4.66 | 0.0126 | 0.0446 | 0.0908 | 0.0178 | 2.55 |
| 34 | 4.79 | 0.0127 | 0.0357 | 0.0710 | 0.0034 | 4.07 |
| 35 | 5.14 | 0.0080 | 0.0265 | 0.0542 | 0.0063 | 4.85 |
| 36 | 5.59 | 0.0063 | 0.0239 | 0.0500 | 0.0001 | 6.62 |
| 37 | 6.27 | 0.0090 | 0.0308 | 0.0637 | 0.0000 | 5.16 |
| 38 | 6.46 | 0.0340 | 0.0903 | 0.1785 | 0.0050 | 1.67 |
| 39 | 6.56 | 0.0203 | 0.0542 | 0.1075 | 0.0554 | 1.45 |
| 40 | 6.57 | 0.0146 | 0.0387 | 0.0763 | 0.0316 | 2.27 |
| 41 | 6.64 | 0.0015 | 0.0058 | 0.0127 | 0.0186 | 6.51 |
| 42 | 6.65 | 0.0279 | 0.0737 | 0.1456 | 0.0097 | 1.91 |
| 43 | 6.65 | 0.0065 | 0.0173 | 0.0344 | 0.0570 | 2.14 |
| 44 | 6.78 | 0.0089 | 0.0477 | 0.1027 | 0.0000 | 3.34 |
| 45 | 7.26 | 0.0163 | 0.0583 | 0.1210 | 0.0000 | 2.73 |
| 46 | 7.41 | 0.0167 | 0.0632 | 0.1316 | 0.0000 | 2.52 |
| 47 | 10.88 | 0.0575 | 0.1617 | 0.3237 | 0.0031 | 0.966 |
| 48 | 11.27 | 0.0205 | 0.0572 | 0.1142 | 0.0012 | 2.72 |
| 49 | 11.64 | 0.0306 | 0.0946 | 0.1918 | 0.0000 | 1.68 |
| 50 | 11.80 | 0.0461 | 0.1094 | 0.2135 | 0.0890 | 0.802 |
| 51 | 12.11 | 0.0202 | 0.0674 | 0.1379 | 0.0000 | 2.36 |
| 52 | 12.74 | 0.0007 | 0.0072 | 0.0171 | the rule fails | none |
| 53 | 12.74 | 0.0005 | 0.0045 | 0.0108 | 1.9934 | 0.0797 |
| 54 | 13.29 | 0.0289 | 0.0743 | 0.1459 | 0.0384 | 1.41 |
| 55 | 13.57 | 0.1019 | 0.2378 | 0.4592 | 0.0236 | 0.609 |
| 56 | 13.64 | 0.0238 | 0.0626 | 0.1235 | 0.0119 | 2.14 |
| 57 | 14.34 | 0.0193 | 0.0463 | 0.0897 | 0.0319 | 2.03 |
| 58 | 14.52 | 0.0267 | 0.0590 | 0.1130 | 0.0164 | 2.11 |
| 59 | 14.96 | 0.0117 | 0.0269 | 0.0518 | 0.0377 | 2.46 |
| 60 | 15.12 | 0.0237 | 0.0528 | 0.1011 | 0.0405 | 1.71 |
| 61 | 18.17 | 0.0017 | 0.0051 | 0.0102 | 0.1589 | 0.970 |
| 62 | 18.20 | 0.0013 | 0.0037 | 0.0073 | 0.0672 | 2.25 |
| 63 | 18.25 | 0.0008 | 0.0021 | 0.0040 | 0.1760 | 0.894 |
| 64 | 18.38 | 0.0006 | 0.0011 | 0.0021 | 0.0777 | 2.02 |
| 65 | 18.59 | 0.0008 | 0.0019 | 0.0038 | 0.1126 | 1.39 |
| 66 | 18.92 | 0.0024 | 0.0059 | 0.0115 | 0.0547 | 2.62 |

Over the whole mesh at 300 K, with the branches numbered by frequency and the means weighted by heat capacity:

| Branch | Mean THz | Heat capacity (kJ/(m³ K)) | Mean speed (km/s) | Mean width (THz) | Particle conductivity (mW/(m K)) |
| --- | --- | --- | --- | --- | --- |
| 1 | 0.70 | 22.9 | 1.005 | 0.0532 | 55.4 |
| 2 | 0.81 | 22.9 | 0.945 | 0.0506 | 37.7 |
| 3 | 0.91 | 22.8 | 0.940 | 0.0408 | 44.6 |
| 4 | 1.03 | 22.9 | 0.819 | 0.0379 | 42.1 |
| 5 | 1.13 | 22.9 | 0.725 | 0.0306 | 50.5 |
| 6 | 1.22 | 22.9 | 0.359 | 0.0300 | 8.1 |
| 7 | 1.28 | 22.9 | 0.342 | 0.0293 | 7.9 |
| 8 | 1.33 | 22.9 | 0.310 | 0.0311 | 5.9 |
| 9 | 1.40 | 22.9 | 0.453 | 0.0343 | 16.1 |
| 10 | 1.46 | 22.9 | 0.312 | 0.0395 | 4.3 |
| 11 | 1.52 | 22.8 | 0.323 | 0.0483 | 4.1 |
| 12 | 1.57 | 22.8 | 0.365 | 0.0529 | 4.7 |
| 13 | 1.63 | 22.8 | 0.330 | 0.0515 | 4.0 |
| 14 | 1.68 | 22.8 | 0.364 | 0.0509 | 5.1 |
| 15 | 1.77 | 22.8 | 0.432 | 0.0520 | 10.0 |
| 16 | 1.84 | 22.8 | 0.340 | 0.0583 | 5.1 |
| 17 | 1.91 | 22.8 | 0.326 | 0.0777 | 2.6 |
| 18 | 2.01 | 22.8 | 0.538 | 0.0897 | 10.3 |
| 19 | 2.20 | 22.7 | 0.674 | 0.0365 | 22.1 |
| 20 | 2.33 | 22.7 | 0.622 | 0.0364 | 16.6 |
| 21 | 2.48 | 22.7 | 0.558 | 0.0388 | 15.2 |
| 22 | 2.68 | 22.6 | 0.666 | 0.0394 | 19.5 |
| 23 | 2.89 | 22.6 | 0.568 | 0.0436 | 10.9 |
| 24 | 3.02 | 22.5 | 0.526 | 0.0463 | 9.4 |
| 25 | 3.38 | 22.4 | 0.603 | 0.0360 | 14.8 |
| 26 | 3.47 | 22.4 | 0.638 | 0.0368 | 14.8 |
| 27 | 3.82 | 22.3 | 0.868 | 0.0381 | 40.1 |
| 28 | 4.12 | 22.1 | 0.669 | 0.0269 | 21.9 |
| 29 | 4.36 | 22.1 | 0.317 | 0.0356 | 5.3 |
| 30 | 4.44 | 22.0 | 0.304 | 0.0358 | 4.8 |
| 31 | 4.51 | 22.0 | 0.228 | 0.0393 | 2.6 |
| 32 | 4.57 | 22.0 | 0.188 | 0.0478 | 1.3 |
| 33 | 4.63 | 21.9 | 0.262 | 0.0692 | 3.8 |
| 34 | 4.69 | 21.9 | 0.235 | 0.0929 | 1.2 |
| 35 | 5.03 | 21.8 | 0.725 | 0.0468 | 17.4 |
| 36 | 5.27 | 21.6 | 0.843 | 0.0462 | 18.9 |
| 37 | 6.42 | 21.0 | 0.294 | 0.0741 | 2.2 |
| 38 | 6.49 | 21.0 | 0.089 | 0.1543 | 0.1 |
| 39 | 6.54 | 21.0 | 0.100 | 0.1153 | 0.1 |
| 40 | 6.57 | 21.0 | 0.150 | 0.0950 | 0.5 |
| 41 | 6.61 | 20.9 | 0.090 | 0.1073 | 0.2 |
| 42 | 6.64 | 20.9 | 0.109 | 0.0974 | 0.3 |
| 43 | 6.67 | 20.9 | 0.106 | 0.0837 | 0.3 |
| 44 | 6.71 | 20.9 | 0.108 | 0.0772 | 0.3 |
| 45 | 7.30 | 20.5 | 0.071 | 0.4077 | 0.0 |
| 46 | 7.39 | 20.5 | 0.050 | 0.3381 | 0.0 |
| 47 | 11.01 | 17.8 | 0.254 | 0.2270 | 0.3 |
| 48 | 11.18 | 17.7 | 0.208 | 0.2297 | 0.3 |
| 49 | 11.77 | 17.2 | 0.204 | 0.1819 | 0.3 |
| 50 | 11.87 | 17.1 | 0.392 | 0.1905 | 2.4 |
| 51 | 12.68 | 16.5 | 0.461 | 1.9830 | 10.8 |
| 52 | 12.74 | 16.4 | 0.025 | the rule fails | 0.0 |
| 53 | 12.85 | 16.3 | 0.484 | 0.4250 | 2.8 |
| 54 | 13.13 | 16.1 | 0.577 | 0.0906 | 3.9 |
| 55 | 13.60 | 15.7 | 0.759 | 0.0978 | 6.4 |
| 56 | 13.85 | 15.5 | 0.821 | 0.0895 | 7.0 |
| 57 | 14.33 | 15.1 | 0.765 | 0.1021 | 7.1 |
| 58 | 14.58 | 14.9 | 0.940 | 0.0843 | 10.9 |
| 59 | 15.06 | 14.5 | 0.589 | 0.0832 | 4.4 |
| 60 | 15.21 | 14.3 | 0.381 | 0.1177 | 1.2 |
| 61 | 18.19 | 11.8 | 0.285 | 0.1550 | 0.5 |
| 62 | 18.28 | 11.8 | 0.230 | 0.1649 | 0.3 |
| 63 | 18.38 | 11.7 | 0.431 | 0.1366 | 1.3 |
| 64 | 18.55 | 11.6 | 0.555 | 0.0975 | 3.5 |
| 65 | 18.74 | 11.4 | 0.598 | 0.0710 | 5.2 |
| 66 | 19.01 | 11.2 | 0.731 | 0.1209 | 7.0 |

The heat capacity comes to 1.31 MJ/(m³ K), and the last column to 0.639 W/(m K). The mean mode moves at 0.45 km/s and has a width of 0.14 THz, against a mean spacing between branches of 19.49/66 = 0.30 THz. Weighted by the particle conductivity, the median speed is 1.12 km/s, the median lifetime 4.8 ps and the median mean free path 4.8 nm.

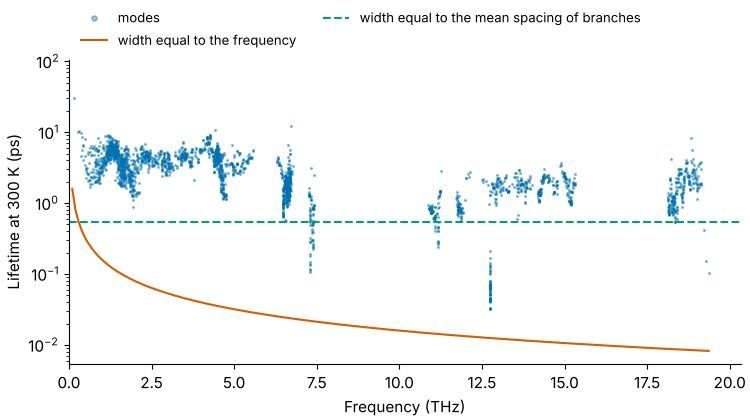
The lifetimes at 300 K of 2,500 modes of S6, picked at random from the mesh's distinct wave vectors. Modes below the dashed line overlap their neighbours, as do some above it where branches crowd. Below the solid line a mode would hardly oscillate, and none of those drawn lies there. The short lifetimes in flat branches from 12.7 THz up are probably artefacts of the rule for isotopes, which fails there.

#### The conductivity

Conductivities are in W/(m K). x, y and z are the Cartesian axes in which the conventional cell's unit vectors are a = (1.000, 0.000, −0.003), b = (0.001, 1.000, 0.001), c = (0.211, 0.134, 0.968).

| T (K) | xx | yy | zz | yz | xz | xy | Mean as particles | Mean between branches | Mean in total | Width ÷ frequency, capped at 100%, mean by heat capacity |
| --- | --- | --- | --- | --- | --- | --- | --- | --- | --- | --- |
| 50 | 4.096 | 2.409 | 0.839 | 0.019 | −0.007 | 0.016 | 2.396 | 0.052 | 2.448 | 0.4% |
| 100 | 2.692 | 1.617 | 0.443 | 0.007 | −0.001 | 0.013 | 1.500 | 0.085 | 1.584 | 0.7% |
| 150 | 2.035 | 1.261 | 0.327 | 0.004 | 0.001 | 0.009 | 1.102 | 0.106 | 1.208 | 1.0% |
| 200 | 1.666 | 1.069 | 0.274 | 0.003 | 0.003 | 0.007 | 0.881 | 0.122 | 1.003 | 1.2% |
| 300 | 1.266 | 0.856 | 0.226 | 0.002 | 0.007 | 0.004 | 0.639 | 0.144 | 0.783 | 1.7% |
| 400 | 1.052 | 0.737 | 0.204 | 0.002 | 0.009 | 0.002 | 0.505 | 0.159 | 0.664 | 2.1% |
| 500 | 0.917 | 0.659 | 0.192 | 0.001 | 0.010 | 0.001 | 0.419 | 0.170 | 0.589 | 2.6% |
| 600 | 0.824 | 0.605 | 0.184 | 0.001 | 0.011 | 0.000 | 0.359 | 0.178 | 0.538 | 3.1% |
| 750 | 0.730 | 0.549 | 0.178 | 0.001 | 0.011 | −0.001 | 0.297 | 0.189 | 0.486 | 3.8% |
| 900 | 0.667 | 0.511 | 0.176 | 0.000 | 0.012 | −0.001 | 0.254 | 0.197 | 0.451 | 4.6% |

At 300 K the principal values are 0.226, 0.856 and 1.27, and the terms between branches give 18% of the mean. From 300 to 600 K the mean goes as T to the power −0.54, where particles with a classical heat capacity would give −1. The value at 50 K hangs on few modes, and is the least sure.

With the heat capacity C, the mean conductivity gives the diffusivity κ/C, which sets how fast a change of temperature spreads, and the effusivity √(κC), which sets how much heat a surface takes up.

| T (K) | κ (W/(m K)) | C (MJ/(m³ K)) | Diffusivity (mm²/s) | Effusivity (W √s/(m² K)) |
| --- | --- | --- | --- | --- |
| 100 | 1.58 | 0.841 | 1.88 | 1150 |
| 300 | 0.783 | 1.31 | 0.596 | 1010 |
| 600 | 0.538 | 1.46 | 0.370 | 880 |

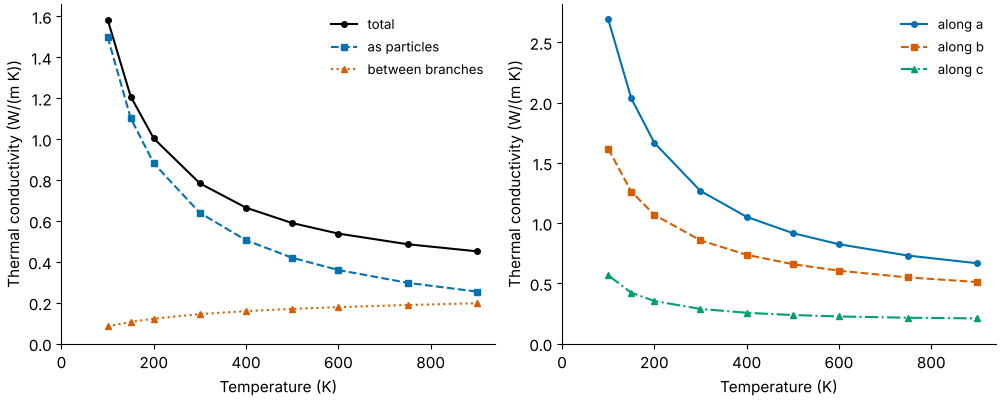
The lattice's thermal conductivity of S6, from the first run (on a mesh, with Lorentzian lines), as the mean over directions with its two parts (left), and in total along the conventional cell's axes (right).

#### Which phonons carry it

| Frequency (THz) | Particle conductivity at 300 K (mW/(m K)) |
| --- | --- |
| 0.00 to 0.97 | 167.0 |
| 0.97 to 1.95 | 141.8 |
| 1.95 to 2.92 | 89.6 |
| 2.92 to 3.90 | 60.8 |
| 3.90 to 4.87 | 65.4 |
| 4.87 to 5.85 | 34.4 |
| 5.85 to 6.82 | 4.1 |
| 6.82 to 7.80 | 0.1 |
| 7.80 to 8.77 | 0.0 |
| 8.77 to 9.75 | 0.0 |
| 9.75 to 10.72 | 0.0 |
| 10.72 to 11.70 | 0.7 |
| 11.70 to 12.67 | 12.7 |
| 12.67 to 13.65 | 11.3 |
| 13.65 to 14.62 | 23.1 |
| 14.62 to 15.60 | 10.0 |
| 15.60 to 16.57 | 0.0 |
| 16.57 to 17.55 | 0.0 |
| 17.55 to 18.52 | 3.9 |
| 18.52 to 19.50 | 13.9 |

| Mean free path up to (nm) | Share of the particle conductivity |
| --- | --- |
| 0.48 | 0.7% |
| 0.96 | 3.1% |
| 1.9 | 12.9% |
| 3.9 | 39.1% |
| 7.7 | 71.2% |
| 15 | 86.5% |
| 31 | 98.2% |
| 62 | 98.7% |

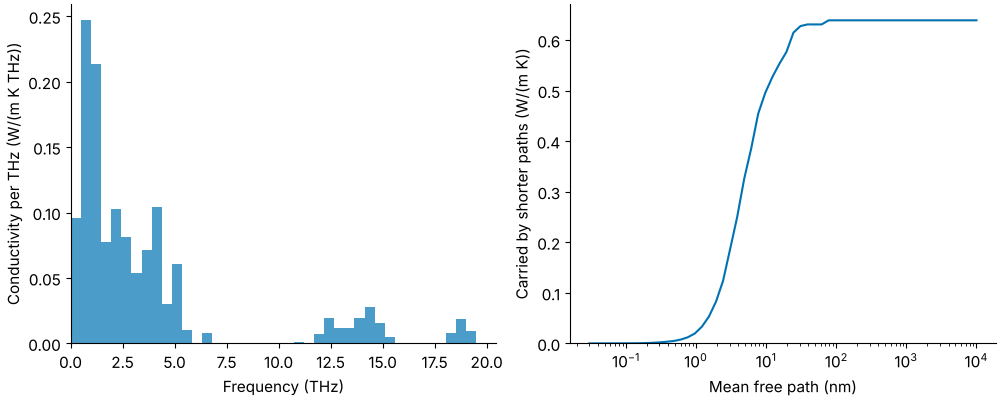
Which phonons of S6 carry the particle part of the conductivity at 300 K, by frequency (left) and accumulated over mean free path (right). Half of it comes from under 2.1 THz, and half from paths shorter than 4.8 nm.

Walls a distance L apart add a rate of about v/L to each mode. This is the mean conductivity with them, taking the terms between branches as unchanged, beside that of an isotopically pure crystal.

| T (K) | Large crystal | L = 10 nm | L = 30 nm | L = 100 nm | L = 1,000 nm | No isotopes |
| --- | --- | --- | --- | --- | --- | --- |
| 100 | 1.58 | 0.659 | 1.00 | 1.31 | 1.55 | unbounded in this theory |
| 300 | 0.783 | 0.554 | 0.670 | 0.740 | 0.778 | unbounded in this theory |
| 600 | 0.538 | 0.455 | 0.502 | 0.525 | 0.536 | unbounded in this theory |

#### Convergence

At 300 K, as means over directions in W/(m K):

| Run | Wave vectors | Range of the constants (Å) | As particles | Between branches | Total |
| --- | --- | --- | --- | --- | --- |
| Main | 315 | 6.67 | 0.639 | 0.144 | 0.783 |
| Coarser mesh | 105 | 6.67 | 0.612 | 0.147 | 0.759 |
| Coarser mesh and shorter range | 105 | 5.48 | 0.734 | 0.143 | 0.877 |

The bar below also uses the test against r²SCAN+rVV10 that was made for the thermal expansion, in which the potential's harmonic forces were 1.02 times DFT's, and its anharmonic ones 1.00 times.

The runs' differences give an error bar on the mean at 300 K. Where the finer mesh gives more, what a mesh misses is taken to go as its spacing. The particle part goes as the harmonic constants to the power 3.5, over the square of the cubic ones, and the coherence roughly as the root of the harmonic ones. Scaling each set to match DFT's forces gives the last two rows.

| Source | Arithmetic | Change (W/(m K)) |
| --- | --- | --- |
| Mesh, carried on to an endless one | (0.783 − 0.759)/(∛(315/105) − 1) | 0.054 |
| Range of the constants | 0.877 − 0.759 | 0.118 |
| The potential against DFT, in the particle part | 0.639 × (1.00²/1.02^3.5 − 1) | −0.043 |
| The potential against DFT, in the coherence | 0.144 × (1/√1.02 − 1) | −0.001 |

The root of the sum of their squares is 0.137 W/(m K).

A finite mesh misses the longest sound waves, and relaxation times treat collisions that keep the crystal momentum as if they resisted the flow. Both tend to make the value too low, and leaving out four-phonon scattering and defects makes it too high.

### The polymorph's values

At 300 K the mean is 0.78 ± 0.14 W/(m K). That bar is the mean's alone, and covers the mesh and the range of the third-order constants, and the potential's difference from DFT. It doesn't cover the harmonic supercell's size, four-phonon scattering, the shift of frequencies with temperature or defects, which may matter more.

At 300 K S6 conducts 1.27, 0.856 and 0.288 W/(m K) along its conventional axes a, b and c. Half of its particle part comes from mean free paths under 4.8 nm, and grains of 30 nm would bring the mean down to 0.670 W/(m K).

The formula for the coherence counts beating within one layer, chain or molecular unit as flow, even where no force joins that unit to the next. So it can overstate the conductivity across weak bonds, and with it the mean, which the bar doesn't cover. In S6 a shorter range for the third-order constants changes the value by 15%, so it isn't converged in that range. With the force constants interpolated between the supercell's own wave vectors, S6 has imaginary modes down to 0.06i THz, which are left out of any sum that meets them. At q = (−1/31, −2/31, −3/31) in the conventional cell's reciprocal axes, interpolation gives 0.06i THz, and a supercell that holds that wave vector gives 0.12 THz. So that mode is an artefact of the interpolation. In S6 46% of the rms force at 600 K isn't harmonic, so its values at that temperature and above are rough. For Cl in S6 51% of the rms force isn't harmonic at 300 K, so that element's motion is rough from there. No separate long-range electric term is added to the phonons, so the splitting of longitudinal from transverse optical modes is missing at Γ and rough near it. The values are for a perfect crystal, and assume that the phase survives at each temperature.



Further known sources of error: the Lorentzian lines, which overstate the terms between branches.

## Inelastic neutron scattering of polymorph S6

The phonons here are calculated in the learned interatomic potential that was used for the structure search.

A neutron that creates a phonon loses that phonon's energy, so the scattering at each momentum transfer Q maps the spectrum. For one mode of angular frequency ω and eigenvector e, the strength is |Σ b·exp(−Q·U·Q/2)·(Q·e)/√m|²·(n + 1)·ħ/(2ω). Σ runs over the primitive cell's N atoms, b is the natural element's coherent scattering length in pymatgen's table, U the atom's mean square displacement, m its mass and n the mode's occupation. The dynamical matrix is taken at Q with the atoms' positions in its phases, so e already holds the phase factor through which the atoms interfere. S(Q, E) is the sum of the strengths in an energy bin, averaged over the directions of Q, and divided by N and by the bin's width. Modes under 0.1 THz are left out.

### Polymorph S6

The phonons are the learned potential's, from a supercell of 1584 atoms. In each of 40 shells of Q, 0.25 1/Å thick, 100 vectors were drawn at random. The table gives S(Q, E) in thousandths of fm² per meV and atom, averaged over ranges of Q in 1/Å. Empty rows are skipped. Below the optical modes the scattering comes from few of the vectors, and is the least sure. Warming fills the low modes, but its thermal factor also weakens every one-phonon line, so the warm spectrum can lie under the cold one at high energies.

| Energy (meV) | 20 K, Q 0 to 2 | 20 K, Q 2 to 4 | 20 K, Q 4 to 6 | 20 K, Q 6 to 8 | 20 K, Q 8 to 10 | 300 K, Q 2 to 10 |
| --- | --- | --- | --- | --- | --- | --- |
| 0.0 to 2.1 | 4.4 | 130.5 | 133.3 | 263.5 | 357.1 | 617.1 |
| 2.1 to 4.2 | 27.9 | 245.2 | 501.0 | 881.5 | 1099.3 | 957.9 |
| 4.2 to 6.3 | 50.6 | 397.3 | 951.6 | 1649.8 | 2034.3 | 1001.8 |
| 6.3 to 8.4 | 31.2 | 230.0 | 571.1 | 956.8 | 1293.4 | 578.0 |
| 8.4 to 10.5 | 5.2 | 46.6 | 104.3 | 186.3 | 298.8 | 177.0 |
| 10.5 to 12.6 | 3.2 | 27.8 | 65.5 | 118.7 | 185.6 | 104.0 |
| 12.6 to 14.7 | 1.8 | 17.6 | 41.9 | 74.3 | 111.6 | 57.0 |
| 14.7 to 16.8 | 0.8 | 10.6 | 25.1 | 48.2 | 74.3 | 34.1 |
| 16.8 to 18.9 | 7.0 | 47.9 | 110.5 | 200.8 | 261.3 | 66.5 |
| 18.9 to 21.0 | 6.9 | 47.8 | 108.6 | 187.9 | 255.6 | 49.4 |
| 21.0 to 23.1 | 0.5 | 5.2 | 14.3 | 28.6 | 46.4 | 17.5 |
| 23.1 to 25.1 | 0.0 | 0.1 | 0.2 | 0.1 | 0.9 | 0.2 |
| 25.1 to 27.2 | 4.3 | 33.2 | 74.2 | 127.3 | 188.5 | 31.5 |
| 27.2 to 29.3 | 5.2 | 41.3 | 103.1 | 170.6 | 225.4 | 34.9 |
| 29.3 to 31.4 | 1.2 | 7.0 | 18.7 | 35.9 | 53.6 | 16.6 |
| 44.0 to 46.1 | 0.5 | 2.0 | 6.3 | 12.0 | 15.3 | 4.6 |
| 46.1 to 48.2 | 0.3 | 1.4 | 4.2 | 6.9 | 10.2 | 2.9 |
| 48.2 to 50.3 | 0.7 | 3.1 | 10.4 | 18.6 | 25.7 | 7.9 |
| 50.3 to 52.4 | 0.1 | 0.3 | 0.8 | 1.1 | 2.0 | 0.5 |
| 52.4 to 54.5 | 3.6 | 15.8 | 38.6 | 65.9 | 90.2 | 13.2 |
| 54.5 to 56.6 | 0.3 | 1.8 | 5.3 | 9.2 | 12.9 | 3.7 |
| 56.6 to 58.7 | 0.3 | 1.5 | 5.0 | 8.1 | 12.5 | 3.5 |
| 58.7 to 60.8 | 0.6 | 1.9 | 6.8 | 11.6 | 18.2 | 4.6 |
| 60.8 to 62.9 | 0.6 | 2.2 | 6.8 | 12.2 | 16.7 | 4.6 |
| 62.9 to 65.0 | 0.2 | 0.7 | 2.4 | 3.2 | 5.8 | 1.5 |
| 73.4 to 75.4 | 0.4 | 1.9 | 6.5 | 8.2 | 12.5 | 1.5 |
| 75.4 to 77.5 | 1.5 | 6.8 | 22.1 | 29.4 | 47.9 | 5.1 |
| 77.5 to 79.6 | 0.7 | 3.1 | 8.6 | 12.2 | 17.9 | 2.1 |
| 79.6 to 81.7 | 0.0 | 0.1 | 0.2 | 0.4 | 0.6 | 0.1 |

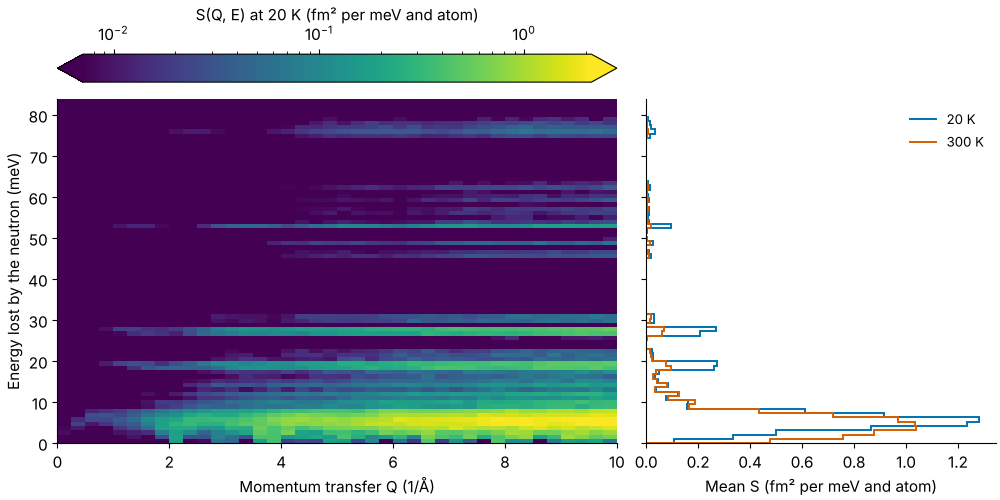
The coherent one-phonon scattering by a powder of S6 at 20 K (left, on a logarithmic scale), and its mean over Q from 2 to 10 1/Å at two temperatures (right). The speckle comes from sampling 100 vectors in each shell of Q.

These are the peaks of the mean spectrum at 20 K. A peak is a bin, 1.05 meV wide, that stands over three combined standard errors above the dip between it and any higher one. The search starts after the first bin that lies wholly above 0.1 THz, and at most the ten highest are listed.

| Energy (meV) | THz | S (fm² per meV and atom) | Standard error of S over ten batches of directions |
| --- | --- | --- | --- |
| 5.8 | 1.39 | 1.2817 | ±0.0136 |
| 12.1 | 2.91 | 0.1239 | ±0.0023 |
| 14.1 | 3.42 | 0.0855 | ±0.0032 |
| 19.4 | 4.69 | 0.2735 | ±0.0030 |
| 27.8 | 6.71 | 0.2702 | ±0.0039 |
| 29.9 | 7.22 | 0.0289 | ±0.0006 |
| 45.6 | 11.02 | 0.0172 | ±0.0008 |
| 48.7 | 11.78 | 0.0261 | ±0.0006 |
| 52.9 | 12.80 | 0.0936 | ±0.0008 |
| 76.0 | 18.37 | 0.0328 | ±0.0007 |

### Limits

As a test, six supercells were drawn from the harmonic phonons' own distribution of displacements, with zero-point motion. This is the rms force that the harmonic constants miss in them, as a share of the whole, at the first of 100, 300 and 600 K where it passes 40%. The test's supercell is smaller than the phonons', and has harmonic constants of its own. A large share need not shift an element's mean frequency much.

| T (K) | All atoms of S6 | Si | Cl | Se |
| --- | --- | --- | --- | --- |
| 300 | 33% | 23% | 51% | 20% |
| 600 | 46% | 32% | 66% | 27% |

The bars cover the sampling alone. Incoherent scattering, absorption, scattering by several phonons and the modes' widths are left out, as is which Q and E an instrument can reach. With the force constants interpolated between the supercell's own wave vectors, S6 has imaginary modes down to 0.06i THz, which are left out of any sum that meets them. At q = (−1/31, −2/31, −3/31) in the conventional cell's reciprocal axes, interpolation gives 0.06i THz, and a supercell that holds that wave vector gives 0.12 THz. So that mode is an artefact of the interpolation. In S6 46% of the rms force at 600 K isn't harmonic, so its values at that temperature and above are rough. For Cl in S6 51% of the rms force isn't harmonic at 300 K, so that element's motion is rough from there. No separate long-range electric term is added to the phonons, so the splitting of longitudinal from transverse optical modes is missing at Γ and rough near it.

## Powder patterns and thermal motion of polymorph S6

DFT here is VASP in r²SCAN+rVV10.

The phonons here are calculated in the learned interatomic potential that was used for the structure search.

A powder pattern is how a laboratory would recognise the phase. The lines' places follow from the cell by Bragg's law, λ = 2d sin θ, and their strengths from the structure factor F = Σ f·exp(−2π² g·U·g)·exp(2πi g·r), summed over the atoms. Here g is the reciprocal vector of length 1/d, r an atom's place, U its tensor of mean square displacements, and f its scattering strength. For X-rays f starts at the atomic number and falls with sin θ/λ, and for neutrons it's a fixed length, which doesn't grow with the atomic number. Both come from standard tables for neutral, natural atoms. The wavelength is set to λ = 1.5406 Å (copper Kα₁) throughout.

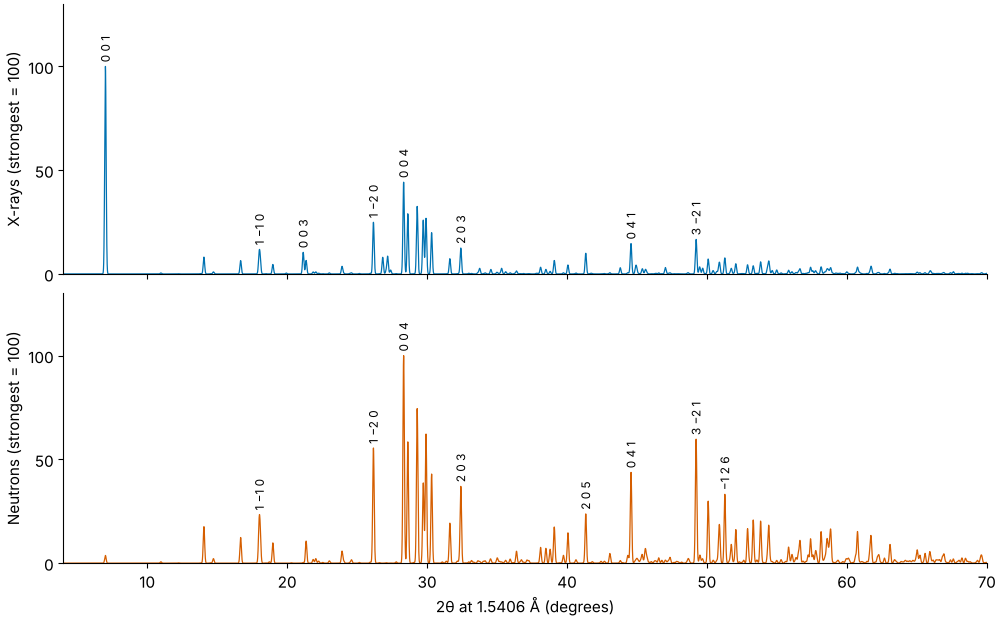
The calculated powder pattern of S6, for X-rays (top) and neutrons (bottom). Lines are given a full width of 0.12°, and some strong peaks are labelled, in the conventional cell of S6, by the reflection that adds the most at their top.

### Polymorph S6

DFT's static cell, in P-1, has a = 6.193, b = 8.004 and c = 12.796 Å, with α = 82.2°, β = 77.6° and γ = 89.9°. The thermal strain comes from the learned potential's phonons in twelve strained cells. To first order it is the elastic compliance times Σ E·γ/V, where E is a mode's energy with its zero-point part, γ its Grüneisen tensor and V the volume. At 300 K that gives 0.68%, 1.54% and 1.56% along a, b and c. The cell then has a = 6.235, b = 8.127 and c = 12.996 Å, with α = 82.6°, β = 77.8° and γ = 89.9°, which is 4.0% larger in volume. The fractional coordinates are left as DFT's.

#### Thermal motion

An atom of mass m has U = Σ E·e·e*/(m·ω²), averaged over the mesh's wave vectors and summed over the branches, where E is a mode's energy with its zero-point part and e the atom's part of its eigenvector. These come from the learned potential's harmonic phonons, on a mesh of 12×10×6. A finite mesh misses a little of the longest waves' motion. At 300 K the distinct sites have the following, in Å², with B = 8π²U for the mean.

| Element and Wyckoff letter | x | y | z | Least U | Middle | Greatest | Mean U | B |
| --- | --- | --- | --- | --- | --- | --- | --- | --- |
| Si i | 0.5560 | 0.1207 | 0.0670 | 0.0123 | 0.0169 | 0.0228 | 0.0173 | 1.37 |
| Si i | 0.0566 | 0.3499 | 0.0660 | 0.0125 | 0.0171 | 0.0245 | 0.0180 | 1.42 |
| Si i | 0.7966 | 0.2392 | 0.5624 | 0.0289 | 0.0391 | 0.0430 | 0.0370 | 2.92 |
| Cl i | 0.1458 | 0.7267 | 0.6009 | 0.0289 | 0.0703 | 0.0894 | 0.0628 | 4.96 |
| Cl i | 0.6219 | 0.4331 | 0.6203 | 0.0393 | 0.0527 | 0.0819 | 0.0580 | 4.58 |
| Cl i | 0.3773 | 0.9804 | 0.3807 | 0.0386 | 0.0483 | 0.0878 | 0.0582 | 4.60 |
| Cl i | 0.0872 | 0.2280 | 0.6103 | 0.0402 | 0.0732 | 0.0845 | 0.0659 | 5.21 |
| Se i | 0.3971 | 0.8561 | 0.1160 | 0.0167 | 0.0208 | 0.0264 | 0.0213 | 1.68 |
| Se i | 0.8955 | 0.5917 | 0.1174 | 0.0168 | 0.0222 | 0.0272 | 0.0220 | 1.74 |
| Se i | 0.6360 | 0.6639 | 0.8616 | 0.0127 | 0.0177 | 0.0339 | 0.0214 | 1.69 |
| Se i | 0.1340 | 0.8967 | 0.8625 | 0.0125 | 0.0188 | 0.0324 | 0.0212 | 1.68 |

| T (K) | Mean U of Si | Mean U of Cl | Mean U of Se |
| --- | --- | --- | --- |
| 0 | 0.0030 | 0.0062 | 0.0024 |
| 100 | 0.0089 | 0.0213 | 0.0076 |
| 200 | 0.0164 | 0.0411 | 0.0145 |
| 300 | 0.0241 | 0.0612 | 0.0215 |
| 400 | 0.0319 | 0.0814 | 0.0286 |
| 600 | 0.0476 | 0.1219 | 0.0427 |
| 900 | 0.0712 | 0.1827 | 0.0640 |

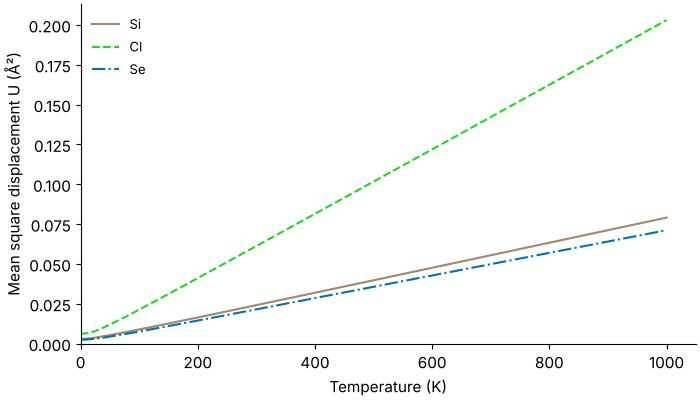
The harmonic mean square displacement along one direction in S6, averaged over directions and over each element's atoms. What remains at 0 K is zero-point motion.

#### The strongest X-ray line, worked through

For 0 0 1, d = 12.5929 Å, so 2θ = 7.01° and sin θ/λ = 0.0397 per Å. Each element's sum is over its atoms in the calculated cell of 22, and holds their phases and thermal factors.

| Element | f (electrons) | Sum, real part | Imaginary part |
| --- | --- | --- | --- |
| Si | 13.63 | 1.803 | 0.000 |
| Cl | 16.69 | −6.032 | 0.000 |
| Se | 33.54 | 5.543 | 0.000 |

Adding f times each sum gives |F| = 109.8 electrons. The line's strength is |F|² times the number of equivalent reflections, 2, times the Lorentz and polarisation factor (1 + cos²2θ)/(sin²θ·cos θ) = 531.5. Neutrons have the same form without the factor 1 + cos²2θ.

#### Lines

From 2θ = 3.1° to 70°, 162 distinct reflections reach 1% of the strongest for X-rays or for neutrons. These are the 150 strongest. Reflections that overlap are listed apart.

| h k l | d (Å) | 2θ (°) | Equivalents | X-ray F (electrons) | X-ray strength (strongest = 100) | Neutron F (fm) | Neutron strength (strongest = 100) |
| --- | --- | --- | --- | --- | --- | --- | --- |
| 0 0 1 | 12.5929 | 7.01 | 2 | 109.8 | 100.0 | 6.1 | 3.7 |
| 0 0 2 | 6.2965 | 14.05 | 2 | 63.1 | 8.1 | 26.4 | 17.6 |
| 1 0 1 | 6.0079 | 14.73 | 2 | 23.1 | 1.0 | 9.7 | 2.2 |
| 0 1 2 | 5.3116 | 16.68 | 2 | 66.9 | 6.4 | 26.3 | 12.4 |
| 1 0 2 | 4.9338 | 17.96 | 2 | 30.9 | 1.2 | 13.6 | 2.9 |
| 1 −1 0 | 4.9226 | 18.01 | 2 | 82.3 | 8.3 | 32.2 | 16.0 |
| 1 1 1 | 4.9030 | 18.08 | 2 | 70.3 | 6.0 | 28.2 | 12.2 |
| 0 1 −2 | 4.6720 | 18.98 | 2 | 64.4 | 4.6 | 26.5 | 9.8 |
| 0 0 3 | 4.1976 | 21.15 | 2 | 108.7 | 10.4 | 5.1 | 0.3 |
| 1 1 −1 | 4.1571 | 21.36 | 2 | 86.9 | 6.5 | 31.0 | 10.6 |
| 1 −1 2 | 4.0625 | 21.86 | 2 | 34.2 | 1.0 | 13.0 | 1.8 |
| 0 2 0 | 4.0284 | 22.05 | 2 | 35.3 | 1.0 | 14.5 | 2.2 |
| −1 1 2 | 3.7167 | 23.92 | 2 | 73.2 | 3.7 | 25.5 | 5.8 |
| 0 2 2 | 3.6160 | 24.60 | 2 | 28.8 | 0.5 | 13.9 | 1.6 |
| 1 2 1 | 3.4040 | 26.16 | 2 | 136.5 | 10.5 | 55.9 | 23.3 |
| 1 −2 0 | 3.4019 | 26.17 | 2 | 161.4 | 14.7 | 66.3 | 32.9 |
| 1 2 0 | 3.3200 | 26.83 | 2 | 122.4 | 8.0 | 0.4 | 0.0 |
| 1 −2 1 | 3.2906 | 27.08 | 2 | 52.9 | 1.5 | 5.5 | 0.2 |
| −1 2 1 | 3.2779 | 27.18 | 2 | 127.1 | 8.4 | 0.5 | 0.0 |
| 1 2 2 | 3.2531 | 27.39 | 2 | 60.8 | 1.9 | 3.0 | 0.1 |
| 0 0 4 | 3.1482 | 28.33 | 2 | 304.4 | 44.2 | 124.7 | 100.0 |
| 2 0 1 | 3.1161 | 28.62 | 2 | 248.6 | 28.8 | 95.8 | 57.8 |
| 1 2 −1 | 3.0464 | 29.29 | 2 | 268.3 | 31.9 | 110.1 | 73.1 |
| 2 0 0 | 3.0462 | 29.29 | 2 | 36.4 | 0.6 | 15.0 | 1.4 |
| 2 0 2 | 3.0039 | 29.72 | 2 | 129.9 | 7.3 | 2.4 | 0.0 |
| 1 −2 2 | 3.0026 | 29.73 | 2 | 209.2 | 18.8 | 81.1 | 38.6 |
| −1 2 2 | 2.9835 | 29.93 | 2 | 251.2 | 26.8 | 103.5 | 62.1 |
| 1 2 3 | 2.9450 | 30.33 | 2 | 219.6 | 19.9 | 87.2 | 42.9 |
| 2 0 −1 | 2.8267 | 31.63 | 2 | 139.5 | 7.3 | 60.2 | 19.0 |
| 2 0 3 | 2.7601 | 32.41 | 2 | 186.8 | 12.5 | 86.0 | 36.9 |
| 1 2 −2 | 2.6978 | 33.18 | 2 | 26.5 | 0.2 | 15.8 | 1.2 |
| 1 −2 3 | 2.6529 | 33.76 | 2 | 90.6 | 2.7 | 13.0 | 0.8 |
| 0 3 2 | 2.5965 | 34.51 | 2 | 14.7 | 0.1 | 17.1 | 1.3 |
| 1 2 4 | 2.5931 | 34.56 | 2 | 82.6 | 2.1 | 15.0 | 1.0 |
| 2 −1 3 | 2.5625 | 34.99 | 2 | 48.0 | 0.7 | 18.4 | 1.5 |
| 0 3 −1 | 2.5588 | 35.04 | 2 | 24.1 | 0.2 | 18.3 | 1.4 |
| 2 0 −2 | 2.5387 | 35.33 | 2 | 95.7 | 2.7 | 11.9 | 0.6 |
| 0 0 5 | 2.5186 | 35.62 | 2 | 60.8 | 1.1 | 17.6 | 1.3 |
| 1 1 5 | 2.4969 | 35.94 | 2 | 41.7 | 0.5 | 21.8 | 2.0 |
| 2 0 4 | 2.4669 | 36.39 | 2 | 71.4 | 1.4 | 37.8 | 5.7 |
| 1 3 2 | 2.4440 | 36.74 | 2 | 15.8 | 0.1 | 20.1 | 1.6 |
| 1 −3 1 | 2.4190 | 37.14 | 2 | 15.6 | 0.1 | 19.6 | 1.5 |
| 0 3 3 | 2.4107 | 37.27 | 2 | 23.7 | 0.1 | 18.0 | 1.2 |
| 1 2 −3 | 2.3593 | 38.11 | 2 | 113.6 | 3.2 | 42.9 | 6.8 |
| −1 3 2 | 2.3369 | 38.49 | 2 | 94.5 | 2.2 | 44.1 | 7.1 |
| 1 −2 4 | 2.3195 | 38.79 | 2 | 70.8 | 1.2 | 42.3 | 6.4 |
| 1 3 −1 | 2.3035 | 39.07 | 2 | 98.2 | 2.3 | 45.9 | 7.5 |
| −1 2 4 | 2.3019 | 39.10 | 2 | 137.3 | 4.5 | 54.9 | 10.7 |
| 1 2 5 | 2.2661 | 39.74 | 2 | 49.7 | 0.6 | 33.2 | 3.8 |
| 2 0 −3 | 2.2486 | 40.07 | 2 | 138.6 | 4.3 | 65.7 | 14.6 |
| −2 1 3 | 2.2182 | 40.64 | 2 | 45.2 | 0.4 | 22.0 | 1.6 |
| 2 0 5 | 2.1822 | 41.34 | 2 | 218.1 | 9.9 | 85.7 | 23.5 |
| 0 0 6 | 2.0988 | 43.06 | 2 | 54.3 | 0.6 | 39.5 | 4.7 |
| 1 2 −4 | 2.0650 | 43.81 | 2 | 126.4 | 2.9 | 18.8 | 1.0 |
| 2 −3 0 | 2.0415 | 44.34 | 2 | 46.9 | 0.4 | 28.8 | 2.3 |
| 1 1 −5 | 2.0339 | 44.51 | 2 | 66.7 | 0.8 | 28.0 | 2.2 |
| 1 −2 5 | 2.0317 | 44.56 | 2 | 90.8 | 1.5 | 34.6 | 3.4 |
| 0 4 1 | 2.0310 | 44.58 | 2 | 269.7 | 12.8 | 118.3 | 39.2 |
| −1 2 5 | 2.0168 | 44.91 | 2 | 126.0 | 2.8 | 16.4 | 0.7 |
| 0 4 0 | 2.0142 | 44.97 | 2 | 112.5 | 2.2 | 16.2 | 0.7 |
| 3 −1 1 | 2.0125 | 45.01 | 2 | 44.5 | 0.3 | 23.3 | 1.5 |
| 1 −1 6 | 1.9977 | 45.36 | 2 | 81.2 | 1.1 | 36.3 | 3.6 |
| 0 4 2 | 1.9961 | 45.40 | 2 | 95.9 | 1.6 | 14.9 | 0.6 |
| 2 3 0 | 1.9885 | 45.58 | 2 | 67.1 | 0.8 | 37.7 | 3.8 |
| 1 2 6 | 1.9866 | 45.63 | 2 | 96.1 | 1.5 | 32.1 | 2.8 |
| −1 3 4 | 1.9830 | 45.72 | 2 | 43.9 | 0.3 | 29.6 | 2.4 |
| 0 4 −1 | 1.9493 | 46.55 | 2 | 57.6 | 0.5 | 31.4 | 2.6 |
| 1 3 −3 | 1.9406 | 46.77 | 2 | 28.5 | 0.1 | 23.0 | 1.4 |
| 2 0 6 | 1.9307 | 47.03 | 2 | 138.1 | 3.0 | 17.1 | 0.7 |
| −2 3 2 | 1.9182 | 47.35 | 2 | 56.5 | 0.5 | 29.6 | 2.2 |
| −1 1 6 | 1.8700 | 48.65 | 2 | 62.2 | 0.6 | 26.8 | 1.7 |
| 3 2 2 | 1.8500 | 49.21 | 2 | 235.5 | 7.8 | 112.6 | 30.0 |
| 3 −2 1 | 1.8490 | 49.24 | 2 | 242.3 | 8.3 | 114.6 | 31.1 |
| 3 2 1 | 1.8410 | 49.47 | 2 | 138.5 | 2.7 | 22.6 | 1.2 |
| 1 1 7 | 1.8397 | 49.51 | 2 | 80.3 | 0.9 | 35.1 | 2.9 |
| 3 −2 0 | 1.8330 | 49.70 | 2 | 137.9 | 2.6 | 25.0 | 1.5 |
| 1 2 −5 | 1.8197 | 50.09 | 2 | 229.1 | 7.1 | 113.7 | 29.7 |
| 0 4 4 | 1.8080 | 50.43 | 2 | 102.3 | 1.4 | 19.1 | 0.8 |
| 3 2 0 | 1.7944 | 50.84 | 2 | 131.4 | 2.3 | 59.5 | 7.9 |
| 1 −2 6 | 1.7924 | 50.91 | 2 | 183.1 | 4.4 | 78.8 | 13.9 |
| −3 2 1 | 1.7807 | 51.26 | 2 | 109.7 | 1.5 | 48.6 | 5.2 |
| −1 2 6 | 1.7802 | 51.28 | 2 | 218.7 | 6.2 | 110.3 | 26.9 |
| 1 3 6 | 1.7791 | 51.31 | 2 | 29.0 | 0.1 | 23.5 | 1.2 |
| 2 0 −5 | 1.7655 | 51.74 | 2 | 128.5 | 2.1 | 58.5 | 7.5 |
| −2 1 5 | 1.7647 | 51.76 | 2 | 65.8 | 0.5 | 26.3 | 1.5 |
| 1 2 7 | 1.7551 | 52.07 | 2 | 187.2 | 4.4 | 83.7 | 15.1 |
| 1 −3 5 | 1.7377 | 52.63 | 2 | 36.4 | 0.2 | 25.7 | 1.4 |
| 0 4 −3 | 1.7294 | 52.90 | 2 | 186.9 | 4.2 | 83.9 | 14.8 |
| 0 3 −5 | 1.7273 | 52.97 | 2 | 51.2 | 0.3 | 31.7 | 2.1 |
| 2 0 7 | 1.7171 | 53.31 | 2 | 179.9 | 3.8 | 99.4 | 20.5 |
| 2 4 2 | 1.7020 | 53.82 | 2 | 173.4 | 3.5 | 77.6 | 12.3 |
| 2 −4 0 | 1.7010 | 53.85 | 2 | 152.3 | 2.7 | 66.9 | 9.1 |
| 2 −4 1 | 1.6874 | 54.32 | 2 | 126.7 | 1.8 | 22.2 | 1.0 |
| 2 1 −5 | 1.6870 | 54.34 | 2 | 81.1 | 0.7 | 34.7 | 2.4 |
| 0 4 5 | 1.6848 | 54.41 | 2 | 191.4 | 4.1 | 88.9 | 15.9 |
| 3 −2 4 | 1.6837 | 54.45 | 2 | 133.4 | 2.0 | 29.2 | 1.7 |
| 2 4 3 | 1.6777 | 54.66 | 2 | 121.7 | 1.6 | 19.0 | 0.7 |
| 3 2 5 | 1.6686 | 54.99 | 2 | 132.0 | 1.9 | 25.9 | 1.3 |
| 2 4 0 | 1.6600 | 55.29 | 2 | 69.6 | 0.5 | 29.5 | 1.7 |
| 2 −4 2 | 1.6453 | 55.83 | 2 | 128.3 | 1.7 | 62.3 | 7.5 |
| −2 4 2 | 1.6389 | 56.07 | 2 | 93.3 | 0.9 | 41.0 | 3.2 |
| −1 3 6 | 1.6309 | 56.37 | 2 | 76.2 | 0.6 | 37.0 | 2.6 |
| 2 4 4 | 1.6266 | 56.53 | 2 | 97.3 | 1.0 | 49.0 | 4.5 |
| 3 2 −2 | 1.6235 | 56.65 | 2 | 153.5 | 2.4 | 75.1 | 10.6 |
| −3 3 1 | 1.6084 | 57.23 | 2 | 79.6 | 0.6 | 45.9 | 3.9 |
| −3 2 3 | 1.6040 | 57.40 | 2 | 161.7 | 2.6 | 79.5 | 11.6 |
| 3 3 0 | 1.5996 | 57.58 | 2 | 77.7 | 0.6 | 45.1 | 3.7 |
| 1 3 −5 | 1.5950 | 57.76 | 2 | 78.8 | 0.6 | 39.5 | 2.8 |
| 0 3 7 | 1.5947 | 57.77 | 2 | 59.5 | 0.3 | 35.7 | 2.3 |
| 3 3 4 | 1.5929 | 57.84 | 2 | 63.3 | 0.4 | 37.2 | 2.5 |
| 3 −2 5 | 1.5850 | 58.16 | 2 | 175.3 | 3.0 | 87.1 | 13.7 |
| 3 −3 3 | 1.5779 | 58.44 | 2 | 62.7 | 0.4 | 37.9 | 2.6 |
| 0 5 3 | 1.5752 | 58.55 | 2 | 75.6 | 0.5 | 47.0 | 3.9 |
| 0 0 8 | 1.5741 | 58.60 | 2 | 124.9 | 1.5 | 62.9 | 7.1 |
| 0 5 −1 | 1.5725 | 58.66 | 2 | 73.8 | 0.5 | 45.9 | 3.8 |
| −1 5 1 | 1.5702 | 58.76 | 2 | 68.6 | 0.4 | 41.3 | 3.0 |
| 1 5 2 | 1.5700 | 58.77 | 2 | 70.4 | 0.5 | 44.9 | 3.6 |
| 3 2 6 | 1.5680 | 58.85 | 2 | 171.0 | 2.8 | 87.4 | 13.6 |
| 2 4 5 | 1.5555 | 59.37 | 2 | 54.0 | 0.3 | 26.9 | 1.3 |
| 1 −5 1 | 1.5423 | 59.93 | 2 | 44.5 | 0.2 | 28.8 | 1.4 |
| 2 0 8 | 1.5381 | 60.11 | 2 | 47.5 | 0.2 | 34.9 | 2.1 |
| 2 3 −4 | 1.5264 | 60.62 | 2 | 79.3 | 0.6 | 44.2 | 3.3 |
| 2 4 −2 | 1.5232 | 60.76 | 2 | 100.5 | 0.9 | 49.2 | 4.1 |
| 4 0 0 | 1.5231 | 60.76 | 2 | 164.5 | 2.4 | 80.8 | 11.0 |
| 4 −1 0 | 1.5039 | 61.62 | 2 | 82.9 | 0.6 | 45.2 | 3.4 |
| 4 0 4 | 1.5020 | 61.71 | 2 | 141.4 | 1.7 | 65.5 | 7.1 |
| 2 −4 4 | 1.5013 | 61.74 | 2 | 145.2 | 1.8 | 61.0 | 6.1 |
| −2 4 4 | 1.4917 | 62.18 | 2 | 81.4 | 0.6 | 40.3 | 2.7 |
| 4 1 0 | 1.4894 | 62.29 | 2 | 88.3 | 0.6 | 47.7 | 3.7 |
| 0 4 −5 | 1.4809 | 62.69 | 2 | 48.8 | 0.2 | 36.0 | 2.1 |
| 2 4 6 | 1.4725 | 63.08 | 2 | 168.6 | 2.3 | 75.0 | 9.0 |
| −2 3 6 | 1.4333 | 65.02 | 2 | 85.1 | 0.5 | 45.3 | 3.1 |
| 1 −2 8 | 1.4328 | 65.04 | 2 | 47.9 | 0.2 | 38.4 | 2.3 |
| −2 1 7 | 1.4294 | 65.22 | 2 | 86.8 | 0.6 | 46.6 | 3.3 |
| 2 0 −7 | 1.4223 | 65.58 | 2 | 87.5 | 0.6 | 53.5 | 4.3 |
| 3 2 −4 | 1.4161 | 65.91 | 2 | 99.7 | 0.7 | 56.4 | 4.8 |
| 2 −4 5 | 1.4146 | 65.98 | 2 | 131.0 | 1.3 | 36.6 | 2.0 |
| 0 3 −7 | 1.4113 | 66.16 | 2 | 57.3 | 0.2 | 30.1 | 1.4 |
| 1 2 9 | 1.4072 | 66.38 | 2 | 32.1 | 0.1 | 30.7 | 1.4 |
| 2 5 4 | 1.4025 | 66.63 | 2 | 58.2 | 0.2 | 33.1 | 1.6 |
| 2 −5 2 | 1.3988 | 66.83 | 2 | 57.2 | 0.2 | 30.9 | 1.4 |
| −3 2 5 | 1.3969 | 66.93 | 2 | 87.0 | 0.5 | 49.4 | 3.6 |
| 2 0 9 | 1.3884 | 67.40 | 2 | 92.9 | 0.6 | 32.9 | 1.6 |
| 2 4 7 | 1.3845 | 67.61 | 2 | 121.0 | 1.0 | 30.4 | 1.3 |
| −1 5 5 | 1.3772 | 68.02 | 2 | 47.8 | 0.2 | 30.5 | 1.3 |
| 2 1 −7 | 1.3735 | 68.22 | 2 | 70.8 | 0.3 | 40.9 | 2.4 |
| 1 5 6 | 1.3691 | 68.47 | 2 | 58.1 | 0.2 | 39.7 | 2.2 |
| 0 6 1 | 1.3541 | 69.34 | 2 | 38.4 | 0.1 | 29.6 | 1.2 |
| 4 −3 1 | 1.3500 | 69.58 | 2 | 48.2 | 0.2 | 33.1 | 1.5 |
| 2 4 −4 | 1.3489 | 69.65 | 2 | 81.6 | 0.4 | 35.1 | 1.7 |

### Limits

As a test, six supercells were drawn from the harmonic phonons' own distribution of displacements, with zero-point motion. This is the rms force that the harmonic constants miss in them, as a share of the whole, at the first of 100, 300 and 600 K where it passes 40%. The test's supercell is smaller than the phonons', and has harmonic constants of its own. A large share need not shift an element's mean frequency much.

| T (K) | All atoms of S6 | Si | Cl | Se |
| --- | --- | --- | --- | --- |
| 300 | 33% | 23% | 51% | 20% |
| 600 | 46% | 32% | 66% | 27% |

Texture, absorption, anomalous scattering and diffuse scattering are left out. With the force constants interpolated between the supercell's own wave vectors, S6 has imaginary modes down to 0.06i THz, which are left out of any sum that meets them. At q = (−1/31, −2/31, −3/31) in the conventional cell's reciprocal axes, interpolation gives 0.06i THz, and a supercell that holds that wave vector gives 0.12 THz. So that mode is an artefact of the interpolation. In S6 46% of the rms force at 600 K isn't harmonic, so its values at that temperature and above are rough. For Cl in S6 51% of the rms force isn't harmonic at 300 K, so that element's motion is rough from there. No separate long-range electric term is added to the phonons, so the splitting of longitudinal from transverse optical modes is missing at Γ and rough near it.

## Local structure and the atoms' vibrations of polymorph S6

The phonons here are calculated in the learned interatomic potential that was used for the structure search.

Total scattering and X-ray absorption fine structure see distances between atoms, blurred by vibration. Neighbours tend to move together, so the blur is less than their separate motions would give. For two atoms joined by the unit vector d, the mean square relative displacement is σ² = d·U₁·d + d·U₂·d − 2⟨(d·u₁)(d·u₂)⟩, where U is an atom's own mean square displacement and the last term is summed over all the phonons with their phases.

### Polymorph S6

The phonons are the learned potential's, from a supercell of 1584 atoms and a mesh of 12×10×6 wave vectors. Distances are those of its static structure, with no thermal expansion.

#### Near contacts

Each row is a set of contacts that symmetry makes equal, in the first shell of its two elements. Two elements are listed if their shortest distance is within 1.25 times the larger of their nearest-neighbour distances. A shell ends at the widest gap in their distances that begins within 1.35 times the shortest. σ² is in Å². The last column is the share of the two atoms' separate motion at 300 K that their moving together removes.

| Pair | Length (Å) | In the primitive cell | σ² at 20 K | σ² at 100 K | σ² at 200 K | σ² at 300 K | σ² at 450 K | σ² at 600 K | Correlation |
| --- | --- | --- | --- | --- | --- | --- | --- | --- | --- |
| Si–Cl | 2.013 | 2 | 0.0018 | 0.0018 | 0.0019 | 0.0021 | 0.0025 | 0.0031 | 97% |
| Si–Cl | 2.014 | 2 | 0.0018 | 0.0018 | 0.0019 | 0.0021 | 0.0025 | 0.0031 | 97% |
| Si–Cl | 2.015 | 2 | 0.0018 | 0.0018 | 0.0019 | 0.0021 | 0.0026 | 0.0031 | 96% |
| Si–Cl | 2.017 | 2 | 0.0018 | 0.0018 | 0.0019 | 0.0021 | 0.0026 | 0.0031 | 97% |
| Si–Se | 2.268 | 2 | 0.0020 | 0.0020 | 0.0023 | 0.0028 | 0.0038 | 0.0048 | 92% |
| Si–Se | 2.269 | 2 | 0.0020 | 0.0020 | 0.0023 | 0.0028 | 0.0038 | 0.0048 | 92% |
| Si–Se | 2.272 | 2 | 0.0020 | 0.0020 | 0.0023 | 0.0028 | 0.0037 | 0.0047 | 94% |
| Si–Se | 2.276 | 2 | 0.0020 | 0.0020 | 0.0023 | 0.0028 | 0.0037 | 0.0047 | 92% |
| Si–Se | 2.276 | 2 | 0.0020 | 0.0021 | 0.0024 | 0.0029 | 0.0038 | 0.0048 | 89% |
| Si–Se | 2.276 | 2 | 0.0020 | 0.0020 | 0.0023 | 0.0029 | 0.0038 | 0.0048 | 94% |
| Si–Se | 2.277 | 2 | 0.0020 | 0.0021 | 0.0024 | 0.0029 | 0.0038 | 0.0048 | 89% |
| Si–Se | 2.278 | 2 | 0.0020 | 0.0020 | 0.0023 | 0.0028 | 0.0038 | 0.0048 | 92% |

Where a shell is narrow, a measurement sees its thermal σ² and the static variance of its lengths added together. By kind, and split at any gap of over 0.2 Å, these are:

| Pair | Contacts in the primitive cell | Mean length (Å) | Static variance (Å²) | Thermal σ² at 20 K (Å²) | At 300 K | Range of lengths (Å) | Range of σ² at 300 K |
| --- | --- | --- | --- | --- | --- | --- | --- |
| Si–Cl | 8 | 2.015 | 0.0000 | 0.0018 | 0.0021 | 2.013 to 2.017 | 0.0021 to 0.0021 |
| Si–Se | 16 | 2.274 | 0.0000 | 0.0020 | 0.0028 | 2.268 to 2.278 | 0.0028 to 0.0029 |

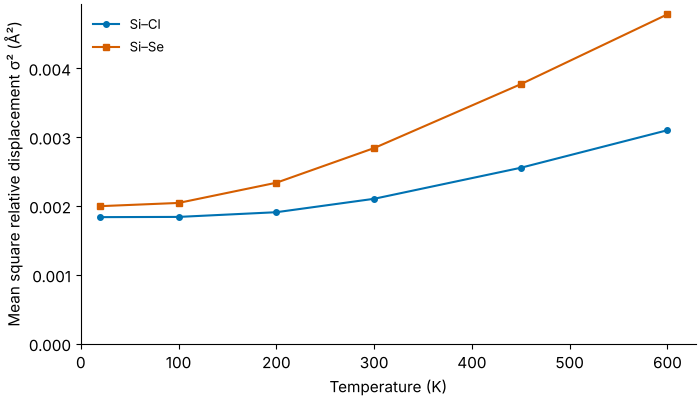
The mean σ² of each kind of near contact in S6. A stiff bond has a small value that rises slowly.

#### Pair distribution

Every pair within 13.5 Å adds a Gaussian of variance σ² at its distance. With ρᵢⱼ(r) the pairs of two elements per Å and per atom, each counted from both of its atoms, ρ the atoms per Å³ and w an element's weight, G(r) = Σ wᵢ·wⱼ·ρᵢⱼ(r)/(⟨w⟩²·r) − 4πr·ρ. Here ρ = 1/27.331. For X-rays w is taken as the atomic number, and for neutrons it is the natural element's scattering length in pymatgen's table. At 300 K, in 1/Å²:

| r (Å) | X-rays | neutrons |
| --- | --- | --- |
| 1.20 | −0.55 | −0.55 |
| 1.30 | −0.60 | −0.60 |
| 1.40 | −0.64 | −0.64 |
| 1.50 | −0.69 | −0.69 |
| 1.60 | −0.74 | −0.74 |
| 1.70 | −0.78 | −0.78 |
| 1.80 | −0.83 | −0.83 |
| 1.90 | −0.80 | −0.77 |
| 2.00 | 0.51 | 1.20 |
| 2.10 | −0.69 | −0.58 |
| 2.20 | 0.79 | 0.10 |
| 2.30 | 2.94 | 1.40 |
| 2.40 | −0.84 | −0.94 |
| 2.50 | −1.15 | −1.15 |
| 2.60 | −1.19 | −1.19 |
| 2.70 | −1.24 | −1.24 |
| 2.80 | −1.25 | −1.25 |
| 2.90 | −1.20 | −1.21 |
| 3.00 | −1.28 | −1.25 |
| 3.10 | −1.28 | −1.04 |
| 3.20 | −0.82 | 0.26 |
| 3.30 | −0.35 | 1.38 |
| 3.40 | 0.02 | 0.67 |
| 3.50 | 1.52 | 0.91 |
| 3.60 | 2.37 | 1.50 |
| 3.70 | 2.81 | 1.90 |
| 3.80 | 3.38 | 2.28 |
| 3.90 | 3.03 | 2.09 |
| 4.00 | 1.61 | 1.28 |
| 4.10 | 0.66 | 0.64 |
| 4.20 | 0.18 | 0.19 |
| 4.30 | −0.19 | −0.18 |
| 4.40 | −0.37 | −0.40 |
| 4.50 | −0.42 | −0.51 |
| 4.60 | −0.45 | −0.58 |
| 4.70 | −0.54 | −0.67 |
| 4.80 | −0.83 | −0.88 |
| 4.90 | −1.10 | −1.06 |
| 5.00 | −1.15 | −1.07 |
| 5.10 | −1.11 | −1.01 |
| 5.20 | −1.03 | −0.91 |
| 5.30 | −0.87 | −0.78 |
| 5.40 | −0.55 | −0.58 |
| 5.50 | −0.13 | −0.32 |
| 5.60 | −0.02 | −0.25 |
| 5.70 | −0.33 | −0.40 |
| 5.80 | −0.61 | −0.49 |
| 5.90 | −0.61 | −0.36 |
| 6.00 | −0.28 | −0.04 |
| 6.10 | 0.19 | 0.33 |
| 6.20 | 0.41 | 0.54 |
| 6.30 | 0.35 | 0.56 |
| 6.40 | 0.51 | 0.62 |
| 6.50 | 1.02 | 0.83 |
| 6.60 | 1.42 | 1.00 |
| 6.70 | 1.37 | 0.99 |
| 6.80 | 1.03 | 0.87 |
| 6.90 | 0.60 | 0.72 |
| 7.00 | 0.39 | 0.66 |
| 7.10 | 0.49 | 0.71 |
| 7.20 | 0.67 | 0.75 |
| 7.30 | 0.66 | 0.67 |
| 7.40 | 0.42 | 0.43 |
| 7.50 | 0.04 | 0.10 |
| 7.60 | −0.27 | −0.18 |
| 7.70 | −0.32 | −0.29 |
| 7.80 | −0.22 | −0.31 |
| 7.90 | −0.30 | −0.43 |
| 8.00 | −0.63 | −0.67 |

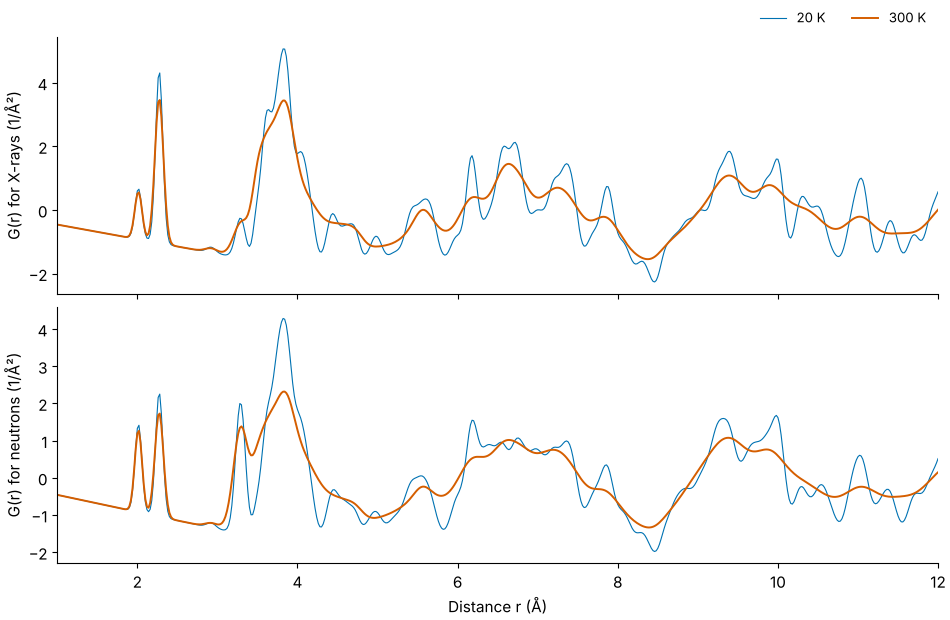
The reduced pair distribution function of S6 at 20 and 300 K, weighted for X-rays and for neutrons. The peaks' widths come from harmonic vibration alone, with no instrument's blur.

#### Kinetic energies and isotopes

An atom's kinetic energy K is half of its share of every mode's energy, and its mean force constant is its mass times its mean square angular frequency. K exceeds the classical 3kT/2 by an amount that, when hot, goes as the force constant over the mass, so among one element's sites the stiffest draws the heavy isotopes most. Modes too soft to count elsewhere are given their classical energy here. For a nominal isotope one unit heavier than the element's mean mass m, whether or not it has one, ln β = (K/kT − 3/2)/(m + 1), to first order in the mass. For the first site below at 300 K that is (50.216/25.852 − 1.5)/(28.09 + 1) = 15.21×10⁻³. Between two phases at equilibrium the difference of their 1000 ln β is the vibrational part of the fractionation, per thousand. In the heaviest elements the nucleus's size matters more.

| Element | Atoms | Nearest neighbour (Å) | K at 20 K (meV) | K at 300 K | K at 600 K | Force constant (N/m) | 1000 ln β at 300 K | At 600 K |
| --- | --- | --- | --- | --- | --- | --- | --- | --- |
| Si | 2 | 2.268 | 35.629 | 50.216 | 83.589 | 274 | 15.21 | 4.01 |
| Si | 2 | 2.269 | 35.505 | 50.148 | 83.552 | 272 | 15.12 | 3.99 |
| Si | 2 | 2.013 | 42.195 | 55.874 | 86.919 | 432 | 22.74 | 6.23 |
| Cl | 2 | 2.015 | 16.722 | 42.992 | 79.798 | 129 | 4.47 | 1.19 |
| Cl | 2 | 2.014 | 17.044 | 43.060 | 79.834 | 131 | 4.54 | 1.21 |
| Cl | 2 | 2.017 | 17.128 | 43.055 | 79.829 | 131 | 4.54 | 1.21 |
| Cl | 2 | 2.013 | 16.835 | 43.051 | 79.830 | 131 | 4.53 | 1.21 |
| Se | 2 | 2.272 | 13.952 | 41.261 | 78.838 | 162 | 1.20 | 0.31 |
| Se | 2 | 2.276 | 13.768 | 41.204 | 78.808 | 159 | 1.17 | 0.30 |
| Se | 2 | 2.268 | 13.929 | 41.168 | 78.787 | 156 | 1.16 | 0.30 |
| Se | 2 | 2.269 | 13.948 | 41.169 | 78.788 | 156 | 1.16 | 0.30 |

### Limits

As a test, six supercells were drawn from the harmonic phonons' own distribution of displacements, with zero-point motion. This is the rms force that the harmonic constants miss in them, as a share of the whole, at the first of 100, 300 and 600 K where it passes 40%. The test's supercell is smaller than the phonons', and has harmonic constants of its own. A large share need not shift an element's mean frequency much.

| T (K) | All atoms of S6 | Si | Cl | Se |
| --- | --- | --- | --- | --- |
| 300 | 33% | 23% | 51% | 20% |
| 600 | 46% | 32% | 66% | 27% |

The motion is harmonic, so the peaks are symmetric. These values have no error bar of their own. With the force constants interpolated between the supercell's own wave vectors, S6 has imaginary modes down to 0.06i THz, which are left out of any sum that meets them. At q = (−1/31, −2/31, −3/31) in the conventional cell's reciprocal axes, interpolation gives 0.06i THz, and a supercell that holds that wave vector gives 0.12 THz. So that mode is an artefact of the interpolation. In S6 46% of the rms force at 600 K isn't harmonic, so its values at that temperature and above are rough. For Cl in S6 51% of the rms force isn't harmonic at 300 K, so that element's motion is rough from there. No separate long-range electric term is added to the phonons, so the splitting of longitudinal from transverse optical modes is missing at Γ and rough near it.

## Optical properties of Se4Si3Cl4 in polymorph S6

It is one ordered structure, in space group P-1.

#### Set-up

The cell has 22 atoms, and these vectors in Å, which fix the axes x, y and z and all fractional coordinates: a₁ = (6.1927, 0.0024, 0.0052); a₂ = (0.0119, 8.0040, 0.0009); a₃ = (2.7461, 1.7380, 12.3766). The ground state is that of r²SCAN+rVV10 in VASP, at 600 eV on a 4×3×2 mesh, with 128 valence electrons.

```
       N       E                     dE             d eps       ncg     rms          rms(c)
DAV:   1    -0.232209864131E+03   -0.23221E+03   -0.35295E+00  2584   0.810E+00    0.466E+00
DAV:   2    -0.232147986909E+03    0.61877E-01   -0.21705E-01  2744   0.158E+00    0.312E+00
DAV:   3    -0.232149124418E+03   -0.11375E-02   -0.12967E-01  2760   0.983E-01    0.399E-01
DAV:   4    -0.232144825594E+03    0.42988E-02   -0.23155E-02  2736   0.454E-01    0.174E-01
DAV:   5    -0.232144690351E+03    0.13524E-03   -0.23986E-03  2984   0.131E-01    0.101E-01
DAV:   6    -0.232144536948E+03    0.15340E-03   -0.16175E-04  3120   0.522E-02    0.477E-02
DAV:   7    -0.232144436013E+03    0.10093E-03   -0.10883E-04  3104   0.466E-02    0.119E-02
DAV:   8    -0.232144412873E+03    0.23140E-04   -0.10769E-04  2952   0.346E-02    0.897E-03
DAV:   9    -0.232144406896E+03    0.59772E-05   -0.23828E-05  2608   0.193E-02
   1 F= -.23214441E+03 E0= -.23214441E+03  d E =-.351647E-22
```

Its density was then held while many empty bands were found on other meshes. ε₂ is the sum of the squared dipoles of all the vertical transitions at each energy, integrated by tetrahedra, and ε₁ follows from it by the Kramers–Kronig relation. This treats electrons and holes as independent, so it has no excitons, no local fields and no transitions that need a phonon. These are the optical run's main settings.

```
ENCUT = 600
NBANDS = 243
ISMEAR = -5
SIGMA = 0.03
METAGGA = R2SCAN
LUSE_VDW = True
BPARAM = 11.95
CPARAM = 0.0093
ICHARG = 11
LOPTICS = True
OMEGAMAX = 120
NEDOS = 12001
CSHIFT = 1e-06
```

#### Convergence

On the 4×3×2 mesh VASP's real part begins with the static tensor:

```
  frequency dependent      REAL DIELECTRIC FUNCTION (independent particle, no local field effects) density-density
     E(ev)        X           Y           Z          XY          YZ          ZX
    0.000000    4.589441    4.543013    4.138433   -0.001708    0.005015    0.164108
```

On the 5×4×3 mesh VASP's real part begins with the static tensor:

```
  frequency dependent      REAL DIELECTRIC FUNCTION (independent particle, no local field effects) density-density
     E(ev)        X           Y           Z          XY          YZ          ZX
    0.000000    4.590762    4.539743    4.136919   -0.001091    0.004682    0.163353
```

| Mesh | Distinct points | Bands | Complete to (eV) | Least direct gap (eV) | ε₁(0) along x | Along y | Along z | Mean |
| --- | --- | --- | --- | --- | --- | --- | --- | --- |
| 4×3×2 | 14 | 256 | 24.39 | 3.088 | 4.589 | 4.543 | 4.138 | 4.424 |
| 5×4×3 | 31 | 256 | 24.38 | 3.088 | 4.591 | 4.540 | 4.137 | 4.422 |

A run is complete up to its top band's lowest level, measured from the valence top. VASP rounds the number of bands up to suit its processors, so two meshes can have unlike numbers. The finer mesh is the one used from here on. As a check, the static limit was also summed directly from the dipoles at the mesh's points, as ε = 1 + (8π e²/V) Σ w r²/ΔE, where r² is the squared dipole as a mean over x, y and z, with e² = 14.400 eV Å, V = 613.34 Å³ and w each point's weight with its spins. That gives 4.426, against 4.422 from VASP. Up to 22 eV, where both runs are complete, this sum is 4.408 on the coarser mesh and 4.404 on the finer. The table shows how this sum and the oscillator strengths build up with the transitions' energy.

| Up to (eV) | ε₁(0) so far | Electrons' worth of strength |
| --- | --- | --- |
| 4 | 1.206 | 1.24 |
| 5 | 1.558 | 4.42 |
| 6 | 2.091 | 11.63 |
| 7 | 2.589 | 21.01 |
| 8 | 3.047 | 32.48 |
| 9 | 3.400 | 43.63 |
| 10 | 3.639 | 53.18 |
| 11 | 3.848 | 63.41 |
| 12 | 4.028 | 73.96 |
| 14 | 4.203 | 86.88 |
| 16 | 4.299 | 96.40 |
| 18 | 4.351 | 102.98 |
| 20 | 4.384 | 108.16 |
| 22 | 4.404 | 112.05 |
| 24 | 4.415 | 114.71 |
| 26 | 4.422 | 116.52 |
| 28 | 4.424 | 117.47 |
| 30 | 4.425 | 117.76 |
| all | 4.426 | 118.12 |

A complete set of bands would give about the cell's 128 electrons, so 10 are missing, all in transitions above 24.38 eV. One electron's strength at the energy ΔE adds (4π e² ħ²/mV)/ΔE² = 2.25 eV²/ΔE² to the static permittivity. So the permittivity here is too low, by at most 10 × 2.25/24.38² = 0.04, and by less as far as those transitions lie higher.

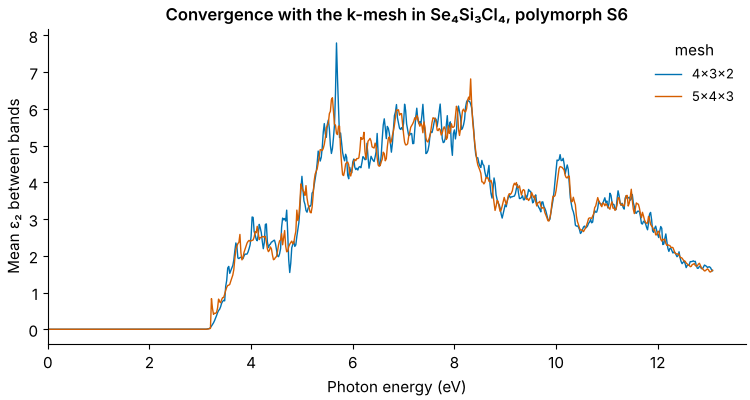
The mean ε₂ of transitions between bands on each k-mesh, as calculated, with no shift and no further smoothing.

#### The gap

The band edges were sought on the finer mesh and in a further run at the held density, at Γ and at the band edges' own points. These are VASP's levels in eV round the gap, where the edges and the least direct gap lie.

```
 k-point    11 :       0.4000    0.5000    0.0000
  band No.  band energies     occupation
     63       1.2561      2.00000
     64       1.2620      2.00000
     65       4.7229      0.00000
     66       4.8214      0.00000
 k-point     3 :       0.4000    0.0000    0.0000
  band No.  band energies     occupation
     63       1.0188      2.00000
     64       1.0382      2.00000
     65       4.2541      0.00000
     66       4.4053      0.00000
 k-point     1 :       0.0000    0.0000    0.0000
  band No.  band energies     occupation
     63       1.1814      2.00000
     64       1.2239      2.00000
     65       4.3118      0.00000
     66       4.6439      0.00000
```

So r²SCAN+rVV10 has the valence top at (0.4, 0.5, 0) and the conduction bottom at (0.4, 0, 0), and its gap is 4.2541 − 1.2620 = 2.992 eV. The least direct gap is 3.088 eV, at Γ.

A semilocal functional tends to make gaps too narrow, so the levels were calculated again in the hybrid HSE06. A gap needs fewer k-points than a spectrum does. It was run at 500 eV on a 2×2×1 mesh, with the band edges' own points added at no weight where the mesh lacks them. r²SCAN was run first with the same settings and no rVV10, to give the starting orbitals and a gap to compare with.

```
 k-point     5 :       0.2500    0.3333    0.5000
  band No.  band energies     occupation
     63       1.1846      2.00000
     64       1.2601      2.00000
     65       4.6050      0.00000
     66       4.7645      0.00000
 k-point     2 :       0.5000    0.0000    0.0000
  band No.  band energies     occupation
     63       1.0858      2.00000
     64       1.0918      2.00000
     65       4.3003      0.00000
     66       4.3066      0.00000
 k-point     1 :       0.0000    0.0000    0.0000
  band No.  band energies     occupation
     63       1.1955      2.00000
     64       1.2415      2.00000
     65       4.3464      0.00000
     66       4.6937      0.00000
```

Its gap is 4.3003 − 1.2601 = 3.040 eV, and its least direct gap among these few points 3.105 eV. The hybrid then took these settings and cycles.

```
ENCUT = 500
NBANDS = 96
GGA = PE
LHFCALC = True
HFSCREEN = 0.20787
PRECFOCK = Fast
```

```
       N       E                     dE             d eps       ncg     rms          rms(c)
DAV:   1    -0.113404131795E+03   -0.11340E+03   -0.19005E+00   960   0.567E+00    0.236E+00
DAV:   2    -0.113422984967E+03   -0.18853E-01   -0.15390E-01  1120   0.145E+00    0.240E+00
DAV:   3    -0.113417548984E+03    0.54360E-02   -0.64044E-03  1200   0.248E-01    0.191E+00
DAV:   4    -0.113415730662E+03    0.18183E-02   -0.39430E-03  1200   0.146E-01    0.147E+00
DAV:   5    -0.113415388932E+03    0.34173E-03   -0.13555E-03  1168   0.846E-02    0.112E+00
DAV:   6    -0.113415267708E+03    0.12122E-03   -0.24892E-04   720   0.429E-02    0.845E-01
DAV:   7    -0.113415218436E+03    0.49272E-04   -0.14463E-04   720   0.325E-02
   1 F= -.11341522E+03 E0= -.11341522E+03  d E =-.167233E-24
```

These are its levels at every point that was run.

```
 k-point     1 :       0.0000    0.0000    0.0000
  band No.  band energies     occupation
     63       0.8749      2.00000
     64       0.8854      2.00000
     65       4.5964      0.00000
     66       4.8985      0.00000
 k-point     2 :       0.5000    0.0000    0.0000
  band No.  band energies     occupation
     63       0.7207      2.00000
     64       0.7271      2.00000
     65       4.5116      0.00000
     66       4.5188      0.00000
 k-point     3 :       0.0000    0.5000    0.0000
  band No.  band energies     occupation
     63       0.5494      2.00000
     64       0.5799      2.00000
     65       5.0843      0.00000
     66       5.1654      0.00000
 k-point     4 :       0.5000    0.5000    0.0000
  band No.  band energies     occupation
     63       0.8481      2.00000
     64       0.8567      2.00000
     65       5.0182      0.00000
     66       5.1571      0.00000
 k-point     5 :       0.2500    0.3333    0.5000
  band No.  band energies     occupation
     63       0.8317      2.00000
     64       0.9024      2.00000
     65       4.8530      0.00000
     66       4.9950      0.00000
```

The valence top lies at (0.25, 0.333, 0.5) and the conduction bottom at (0.5, 0, 0), so the gap is 4.5116 − 0.9024 = 3.609 eV. Among these points the least direct gap is 3.711 eV, at Γ. At the same settings the hybrid thus changes the gap by +0.569 eV. Those settings, with no rVV10, a lower cutoff and fewer points, take the gap from r²SCAN+rVV10's 2.992 to 3.040 eV, which no error bar here covers. Against the gap of the spectrum's own bands, HSE06's lies 3.6092 − 2.9921 = 0.6171 eV higher. Moving all their empty levels up by that puts their least direct gap at 3.088 + 0.617 = 3.70 eV.

For an error bar both were run again on a 2×1×1 mesh. First r²SCAN, then HSE06:

```
 k-point     3 :       0.2500    0.3333    0.5000
  band No.  band energies     occupation
     63       1.2195      2.00000
     64       1.2906      2.00000
     65       4.6310      0.00000
     66       4.7957      0.00000
 k-point     2 :       0.5000    0.0000    0.0000
  band No.  band energies     occupation
     63       1.1203      2.00000
     64       1.1249      2.00000
     65       4.3297      0.00000
     66       4.3359      0.00000
```

```
 k-point     3 :       0.2500    0.3333    0.5000
  band No.  band energies     occupation
     63       0.8740      2.00000
     64       0.9379      2.00000
     65       4.8797      0.00000
     66       5.0250      0.00000
 k-point     2 :       0.5000    0.0000    0.0000
  band No.  band energies     occupation
     63       0.7317      2.00000
     64       0.7377      2.00000
     65       4.5675      0.00000
     66       4.5753      0.00000
```

Here the gaps are 4.3297 − 1.2906 = 3.039 eV and 4.5675 − 0.9379 = 3.630 eV, so the hybrid's change is +0.591 eV. HSE06's gaps on the two meshes differ by |3.6092 − 3.6296| = 0.0204 eV.

Heavy atoms' orbitals make up part of the band edges, so r²SCAN was also run with spinors and spin–orbit coupling, self-consistently on a 2×2×1 mesh with the band edges' own points added. Without the coupling it gave edges that are already printed above. These are the edges with it, where each level holds one electron.

```
 k-point     5 :       0.2500    0.3333    0.5000
  band No.  band energies     occupation
    125       1.1914      1.00000
    126       1.1914      1.00000
    127       1.2687      1.00000
    128       1.2687      1.00000
    129       4.6021      0.00000
    130       4.6021      0.00000
    131       4.7652      0.00000
    132       4.7652      0.00000
 k-point     2 :       0.5000    0.0000    0.0000
  band No.  band energies     occupation
    125       1.1028      1.00000
    126       1.1028      1.00000
    127       1.1076      1.00000
    128       1.1076      1.00000
    129       4.3009      0.00000
    130       4.3009      0.00000
    131       4.3066      0.00000
    132       4.3066      0.00000
```

The gap goes from 4.3003 − 1.2601 = 3.040 eV to 4.3009 − 1.2687 = 3.032 eV, a change of -0.008 eV. Added to HSE06's gap, that gives 3.60 eV. The spectrum below leaves the coupling out.

#### Which transitions are allowed

A transition's oscillator strength along an axis is f = ΔE |r|² / (ħ²/2m), with r the dipole between its two states, read from VASP's file WAVEDER. It is added up over degenerate levels, for one spin. ħ²/2m is 3.810 eV Å². Here and below, physical constants are CODATA's. V1 is the highest filled band and C1 the lowest empty one. Here a transition counts as allowed if f reaches 0.05 along some axis, as forbidden if it stays under 0.001, and as weak in between. These are the lowest at the points of the further run, among those from at most the 11 highest filled bands to at most the 7 lowest empty ones, with r²SCAN+rVV10's own energies.

At Γ:

| ΔE (eV) | From | To | r² along x, y, z (Å²) | f along x | f along y | f along z | Kind |
| --- | --- | --- | --- | --- | --- | --- | --- |
| 3.088 | V1 (Se p 95%) | C1 (Se p 47% and Si s 33%) | 0.0224, 0.0301, 0.0001 | 0.0181 | 0.0244 | 0.0001 | weak |
| 3.130 | V2 (Se p 98%) | C1 (Se p 47% and Si s 33%) | 0.0000, 0.0000, 0.0000 | 0.0000 | 0.0000 | 0.0000 | forbidden |
| 3.300 | V3 (Se p 98%) | C1 (Se p 47% and Si s 33%) | 0.0000, 0.0000, 0.0000 | 0.0000 | 0.0000 | 0.0000 | forbidden |
| 3.356 | V4 (Se p 97%) | C1 (Se p 47% and Si s 33%) | 0.3826, 0.0115, 0.0015 | 0.3370 | 0.0101 | 0.0013 | allowed |
| 3.420 | V1 (Se p 95%) | C2 (Se p 39%, Si p 31% and Se d 15%) | 0.0664, 0.0002, 0.0002 | 0.0596 | 0.0002 | 0.0002 | allowed |
| 3.463 | V2 (Se p 98%) | C2 (Se p 39%, Si p 31% and Se d 15%) | 0.0000, 0.0000, 0.0000 | 0.0000 | 0.0000 | 0.0000 | forbidden |
| 3.561 | V1 (Se p 95%) | C3 (Se p 44% and Si s 33%) | 1.5306, 0.0013, 0.0001 | 1.4304 | 0.0012 | 0.0001 | allowed |
| 3.603 | V2 (Se p 98%) | C3 (Se p 44% and Si s 33%) | 0.0000, 0.0000, 0.0000 | 0.0000 | 0.0000 | 0.0000 | forbidden |
| 3.632 | V3 (Se p 98%) | C2 (Se p 39%, Si p 31% and Se d 15%) | 0.0000, 0.0000, 0.0000 | 0.0000 | 0.0000 | 0.0000 | forbidden |
| 3.688 | V4 (Se p 97%) | C2 (Se p 39%, Si p 31% and Se d 15%) | 0.0148, 0.0511, 0.0101 | 0.0143 | 0.0494 | 0.0097 | weak |
| 3.695 | V1 (Se p 95%) | C4 (Se p 32%, Si s 29% and Se s 24%) | 0.0000, 0.0000, 0.0000 | 0.0000 | 0.0000 | 0.0000 | forbidden |
| 3.737 | V2 (Se p 98%) | C4 (Se p 32%, Si s 29% and Se s 24%) | 2.5854, 0.0037, 0.0002 | 2.5359 | 0.0036 | 0.0002 | allowed |

At (0.25, 0.333, 0.5):

| ΔE (eV) | From | To | r² along x, y, z (Å²) | f along x | f along y | f along z | Kind |
| --- | --- | --- | --- | --- | --- | --- | --- |
| 3.325 | V1 (Se p 97%) | C1 (Se p 45% and Si s 31%) | 0.0198, 0.0303, 0.0217 | 0.0173 | 0.0265 | 0.0190 | weak |
| 3.401 | V2 (Se p 97%) | C1 (Se p 45% and Si s 31%) | 0.0169, 0.0872, 0.0033 | 0.0151 | 0.0778 | 0.0030 | allowed |
| 3.489 | V1 (Se p 97%) | C2 (Se p 42%, Si s 28%, Si p 15% and Se d 10%) | 0.0020, 0.0875, 0.0107 | 0.0019 | 0.0801 | 0.0098 | allowed |
| 3.565 | V2 (Se p 97%) | C2 (Se p 42%, Si s 28%, Si p 15% and Se d 10%) | 0.1064, 0.1222, 0.0012 | 0.0995 | 0.1143 | 0.0011 | allowed |
| 3.722 | V1 (Se p 97%) | C3 (Se p 49% and Si s 32%) | 0.0701, 0.2555, 0.0002 | 0.0685 | 0.2496 | 0.0002 | allowed |
| 3.797 | V2 (Se p 97%) | C3 (Se p 49% and Si s 32%) | 0.0039, 0.0152, 0.0000 | 0.0039 | 0.0152 | 0.0000 | weak |
| 3.798 | V3 (Se p 95%) | C1 (Se p 45% and Si s 31%) | 0.0598, 0.0164, 0.0076 | 0.0596 | 0.0163 | 0.0076 | allowed |
| 3.899 | V4 (Se p 95%) | C1 (Se p 45% and Si s 31%) | 0.1459, 0.0000, 0.0128 | 0.1494 | 0.0000 | 0.0131 | allowed |
| 3.962 | V3 (Se p 95%) | C2 (Se p 42%, Si s 28%, Si p 15% and Se d 10%) | 0.0434, 0.0008, 0.0082 | 0.0451 | 0.0009 | 0.0085 | weak |
| 3.966 | V1 (Se p 97%) | C4 (Se p 37%, Si s 22% and Si p 20%) | 0.0071, 0.1725, 0.0072 | 0.0074 | 0.1796 | 0.0075 | allowed |
| 4.026 | V5 (Se p 94%) | C1 (Se p 45% and Si s 31%) | 0.2132, 0.0311, 0.0000 | 0.2253 | 0.0328 | 0.0000 | allowed |
| 4.042 | V2 (Se p 97%) | C4 (Se p 37%, Si s 22% and Si p 20%) | 0.0318, 0.0101, 0.0164 | 0.0337 | 0.0108 | 0.0174 | weak |

At (0.5, 0, 0):

| ΔE (eV) | From | To | r² along x, y, z (Å²) | f along x | f along y | f along z | Kind |
| --- | --- | --- | --- | --- | --- | --- | --- |
| 3.186 | V1 (Se p 96%) | C1 (Se p 39%, Si s 27%, Si p 16% and Se d 12%) | 0.0569, 0.0480, 0.0199 | 0.0476 | 0.0401 | 0.0167 | weak |
| 3.192 | V2 (Se p 96%) | C1 (Se p 39%, Si s 27%, Si p 16% and Se d 12%) | 0.0000, 0.0000, 0.0000 | 0.0000 | 0.0000 | 0.0000 | forbidden |
| 3.193 | V1 (Se p 96%) | C2 (Se p 40%, Si s 29%, Si p 14% and Se d 12%) | 0.0000, 0.0000, 0.0000 | 0.0000 | 0.0000 | 0.0000 | forbidden |
| 3.199 | V2 (Se p 96%) | C2 (Se p 40%, Si s 29%, Si p 14% and Se d 12%) | 0.0140, 0.0508, 0.0322 | 0.0118 | 0.0426 | 0.0270 | weak |
| 3.252 | V3 (Se p 96%) | C1 (Se p 39%, Si s 27%, Si p 16% and Se d 12%) | 0.0000, 0.0000, 0.0000 | 0.0000 | 0.0000 | 0.0000 | forbidden |
| 3.259 | V3 (Se p 96%) | C2 (Se p 40%, Si s 29%, Si p 14% and Se d 12%) | 0.6631, 0.0246, 0.0190 | 0.5672 | 0.0210 | 0.0162 | allowed |
| 3.264 | V4 (Se p 97%) | C1 (Se p 39%, Si s 27%, Si p 16% and Se d 12%) | 0.6958, 0.0314, 0.0332 | 0.5961 | 0.0269 | 0.0284 | allowed |
| 3.270 | V4 (Se p 97%) | C2 (Se p 40%, Si s 29%, Si p 14% and Se d 12%) | 0.0000, 0.0000, 0.0000 | 0.0000 | 0.0000 | 0.0000 | forbidden |
| 3.458 | V1 (Se p 96%) | C3 (Se p 45% and Si s 32%) | 0.0000, 0.0000, 0.0000 | 0.0000 | 0.0000 | 0.0000 | forbidden |
| 3.464 | V2 (Se p 96%) | C3 (Se p 45% and Si s 32%) | 0.3876, 0.0251, 0.0109 | 0.3524 | 0.0228 | 0.0099 | allowed |
| 3.525 | V3 (Se p 96%) | C3 (Se p 45% and Si s 32%) | 0.0991, 0.0165, 0.0208 | 0.0917 | 0.0153 | 0.0193 | allowed |
| 3.536 | V4 (Se p 97%) | C3 (Se p 45% and Si s 32%) | 0.0000, 0.0000, 0.0000 | 0.0000 | 0.0000 | 0.0000 | forbidden |

The lowest transition, at Γ, goes from Se p 95% to Se p 47% and Si s 33%. It is weak, with f = 0.024 along y. The lowest allowed one at the points listed lies 0.171 eV higher, at (0.5, 0, 0).

#### The spectrum

These are rows of VASP's imaginary part, every 0.1 eV and then every 0.5, on the 5×4×3 mesh, from just under the gap, before any shift.

```
  frequency dependent IMAGINARY DIELECTRIC FUNCTION (independent particle, no local field effects) density-density
     E(ev)      X         Y         Z        XY        YZ        ZX
    2.800000    0.000000    0.000000    0.000000    0.000000    0.000000    0.000000
    2.900000    0.000000    0.000000    0.000000    0.000000    0.000000    0.000000
    3.000000    0.000000    0.000000    0.000000    0.000000    0.000000    0.000000
    3.100000    0.000271    0.000290    0.000056    0.000132    0.000005   -0.000056
    3.200000    0.043026    0.022352    0.006436   -0.000310    0.000056   -0.008183
    3.300000    0.850052    0.376938    0.071632   -0.078646    0.012993   -0.123413
    3.400000    1.240356    0.818475    0.120362   -0.063167   -0.040702   -0.181330
    3.500000    1.755245    1.197046    0.226171   -0.043362   -0.025211   -0.286207
    3.600000    2.226467    1.513784    0.200221    0.027337   -0.038081   -0.212923
    3.700000    3.824986    2.432152    0.241536   -0.068378   -0.053310   -0.177574
    3.800000    3.630393    2.155642    0.205345    0.110548    0.024953   -0.050128
    3.900000    4.376114    2.186567    0.217228    0.113590    0.004194    0.165775
    4.000000    4.596934    2.343766    0.289607   -0.085886   -0.063045    0.328574
    4.100000    4.680210    2.822001    0.341352    0.039512   -0.070243    0.364035
    4.200000    4.110821    2.929349    0.401212   -0.063333   -0.021078    0.267547
    4.300000    4.083714    2.537823    0.487438   -0.076770   -0.051415    0.312496
    4.400000    3.687931    2.273017    0.635168    0.331519   -0.044374    0.318374
    4.500000    3.279957    2.094985    0.518014   -0.018163    0.037616    0.174546
    4.600000    4.999795    2.324487    0.780706   -0.090995   -0.005488    0.328622
    4.700000    3.016917    2.229080    1.098371    0.069212    0.254896    0.112937
    4.800000    2.787716    2.857188    1.604286   -0.122498    0.311310   -0.219644
    4.900000    3.198323    3.811778    3.548091    0.020865   -0.109062   -0.748012
    5.000000    4.118620    4.346270    3.018962   -0.079071   -0.017129   -0.541812
    5.100000    3.818495    4.109976    2.761444    0.042348   -0.311929   -0.003279
    5.200000    3.341208    4.203271    2.401566   -0.044239    0.019462    0.329095
    5.300000    3.972921    5.804299    3.213864   -0.120790    0.080335    0.435171
    5.400000    4.795570    5.831474    3.933847   -0.043329   -0.027882    0.698710
    5.500000    6.218218    6.353868    4.208355   -0.270492   -0.573014    1.438452
    5.600000    8.198337    6.068400    4.802481    0.342667    0.573150    2.667222
    5.700000    6.019016    5.477852    4.334953   -0.052422   -0.137366    2.483521
    5.800000    4.809581    4.243191    3.456379    0.138484   -0.096644    1.769745
    5.900000    4.418864    4.999011    4.275152    0.348511    0.215278    1.755818
    6.000000    3.726598    5.101638    4.550459    0.322473    0.084819    1.334927
    6.100000    3.532436    5.224470    5.113934    0.077575    0.207187    1.149187
    6.200000    3.792376    6.342701    5.270140   -0.019805    0.415673    1.107379
    6.300000    4.053387    6.314205    5.017379   -0.088218    0.111820    1.111883
    6.400000    3.962528    5.460646    5.344469   -0.009194   -0.232266    1.048319
    6.500000    3.527378    4.812879    5.060806    0.017324    0.137680    0.589933
    6.600000    3.703485    4.841252    6.030076   -0.187344   -0.007223    0.346430
    6.700000    3.759928    5.444128    6.283212    0.124070   -0.180197    0.019842
    6.800000    4.806438    4.966920    6.420532   -0.260869    0.214785    0.337179
    6.900000    4.873882    5.907182    7.222689    0.034844   -0.281673    0.582395
    7.000000    4.093751    5.741901    6.142194    0.213888    0.122099    0.195160
    7.100000    4.219938    5.757865    5.814124   -0.018850    0.074769    0.388914
    7.200000    4.270963    5.612037    7.096322   -0.161985   -0.473976    0.475784
    7.300000    4.482690    5.838791    6.545340    0.009000   -0.324015    0.276340
    7.400000    4.317886    5.766140    7.136886   -0.107998    0.363985    0.067951
    7.500000    3.914689    5.202443    6.381285    0.059466   -0.061881    0.268295
    7.600000    3.998645    5.003122    8.137650    0.052688    0.232763   -0.016480
    7.700000    4.180180    4.878159    7.333827    0.053779    0.264945    0.384843
    7.800000    4.444036    5.500817    6.590136   -0.263355    0.163222    0.582168
    7.900000    4.100691    5.427141    6.363966   -0.309215    0.158393    0.724969
    8.000000    4.271122    5.979884    6.214181   -0.109225   -0.010468    0.686358
    8.100000    4.131612    5.491637    6.130577    0.127967   -0.030868    0.375094
    8.200000    4.620715    6.011043    7.106360    0.212934   -0.409368   -0.109740
    8.300000    4.485585    6.094135    7.955470    0.093648   -0.199035   -0.860847
    8.400000    3.900636    4.699222    6.683132   -0.092037   -0.118964   -0.810842
    8.500000    3.440231    3.770666    5.748654   -0.051436   -0.043077   -0.687057
    8.600000    3.311352    3.647043    4.985913    0.168516    0.009825   -0.608181
    8.700000    3.388448    3.744168    4.937585    0.067149   -0.043333   -0.510903
    8.800000    2.950758    3.297171    3.371698    0.083533   -0.010986   -0.297963
    8.900000    3.120053    3.065846    3.412496   -0.113346   -0.105736   -0.056859
    9.000000    3.291882    3.443986    3.706751   -0.076245   -0.012823   -0.371420
    9.100000    3.641555    3.327824    4.023328   -0.048392   -0.094874   -0.224225
    9.200000    3.979859    3.482236    4.239462    0.034409    0.087649   -0.185310
    9.300000    3.637609    3.552134    4.090703    0.087637    0.079048   -0.041767
    9.400000    3.357501    3.593709    3.780166    0.001825    0.025894   -0.128529
    9.500000    3.545031    3.608825    3.613580   -0.043510    0.142351   -0.150097
    9.600000    3.395973    3.523971    3.518202   -0.191746    0.082586   -0.321183
    9.700000    3.101753    3.566380    3.452811    0.085714   -0.149038   -0.423020
    9.800000    3.385368    3.092214    2.880496    0.012440    0.002213   -0.377716
    9.900000    3.264007    3.215389    3.035714   -0.006456   -0.042952   -0.365950
   10.000000    3.632180    4.433366    3.252972   -0.184580    0.109743   -0.372117
   10.100000    4.619390    4.768421    3.932040   -0.055492   -0.036606   -0.580874
   10.200000    4.326878    4.252541    3.839881    0.132503    0.086092   -0.288764
   10.300000    3.664796    3.681147    2.926645    0.121097   -0.057992   -0.153155
   10.400000    3.427985    3.136232    2.579309   -0.073138    0.068664   -0.322155
   10.500000    3.204470    2.587259    2.304925    0.023131    0.042049   -0.333301
   10.600000    3.423257    2.675539    2.389008    0.048670   -0.044929   -0.332395
   10.700000    3.518362    2.855396    2.618664    0.057781    0.055446   -0.288439
   10.800000    4.205857    3.166986    2.973176   -0.156493   -0.022106   -0.339498
   10.900000    3.683468    3.142548    3.149563    0.207534   -0.069309   -0.142183
   11.000000    3.746803    3.305428    3.072279   -0.060630   -0.108785   -0.131819
   11.100000    3.760360    3.652664    3.174338   -0.098037    0.061855   -0.188919
   11.200000    3.919697    3.025234    3.189580    0.034796    0.057956   -0.186192
   11.300000    3.914454    3.284893    2.964599   -0.150099    0.064189   -0.456320
   11.400000    4.224285    3.384473    3.546393   -0.027707   -0.008908   -0.129572
   11.500000    3.925785    3.268826    3.266417    0.019639    0.031436   -0.359096
   11.600000    3.462474    3.520525    3.206926   -0.056918    0.039702   -0.034908
   11.700000    3.404268    3.388939    2.811464    0.028241   -0.027396   -0.340956
   11.800000    2.936275    3.190852    2.497250    0.137089    0.025386   -0.206522
   11.900000    2.840154    2.878811    2.669149   -0.095314   -0.017224   -0.203112
   12.000000    2.812350    2.661680    2.459078   -0.042965   -0.048256   -0.196130
   12.100000    2.636930    2.565074    2.168753   -0.024705   -0.083805   -0.213188
   12.200000    2.479510    2.328499    2.112256    0.060519   -0.065138   -0.167404
   12.300000    2.385761    2.357822    1.931585    0.109275   -0.030665   -0.098280
   12.400000    2.243002    2.004064    1.940172    0.146307    0.040107   -0.002013
   12.500000    2.085785    1.762387    1.840454    0.019794    0.024758    0.015990
   12.600000    2.020997    1.499447    1.712064   -0.029322   -0.015327    0.041757
   12.700000    2.046872    1.483254    1.731724    0.013789    0.014074    0.017936
   12.800000    1.989177    1.500601    1.822749   -0.055438    0.018796    0.001876
   12.900000    1.656780    1.431214    1.775031   -0.043878   -0.007449   -0.002833
   13.000000    1.679523    1.368034    1.831128   -0.018006   -0.001260    0.113015
   13.500000    1.720302    1.356973    1.562146    0.021178    0.031133   -0.006390
   14.000000    1.600730    1.440395    1.576868   -0.013432   -0.052561    0.006997
   14.500000    1.361912    1.180041    1.265374    0.030170   -0.021393   -0.049204
   15.000000    1.102976    1.212820    1.078408   -0.010368   -0.008538    0.009792
   15.500000    1.014237    0.939389    0.927122   -0.008081    0.032940   -0.057729
   16.000000    0.851645    0.775369    0.815014   -0.037050    0.024264    0.016424
   16.500000    0.795558    0.765754    0.772640   -0.014861    0.011485   -0.019618
   17.000000    0.686680    0.678255    0.608624   -0.000250   -0.037140    0.000641
   17.500000    0.617191    0.636634    0.626366    0.014951    0.009166   -0.029288
   18.000000    0.537813    0.579753    0.614537    0.019608    0.002569   -0.010461
   18.500000    0.520181    0.541323    0.534618    0.011257    0.014613   -0.014597
   19.000000    0.462958    0.459373    0.509024   -0.012010    0.008783   -0.006901
   19.500000    0.417667    0.426020    0.428665    0.008981    0.003036   -0.003487
   20.000000    0.372592    0.405101    0.354590    0.006912   -0.005275    0.000088
   20.500000    0.335011    0.387325    0.356720   -0.000488   -0.006731   -0.018674
   21.000000    0.337534    0.332594    0.313387    0.012275   -0.003043   -0.015784
   21.500000    0.323747    0.283604    0.302587   -0.005288   -0.004673   -0.010628
   22.000000    0.268902    0.242728    0.258343    0.003693   -0.004203   -0.008900
   22.500000    0.241629    0.227166    0.234397   -0.002667   -0.002321    0.010439
   23.000000    0.209706    0.202699    0.209745   -0.005191    0.000419    0.003174
   23.500000    0.185907    0.182308    0.176554    0.003673    0.003438    0.000254
   24.000000    0.162505    0.161855    0.163427   -0.003156   -0.000717   -0.010108
```

Every transition under 30 eV was moved up by the 0.617 eV that brings the gap to HSE06's, with its dipole kept, and ε₁ was found again. That takes the mean static permittivity from 4.42 to 4.14, with principal values from 3.85 to 4.33.

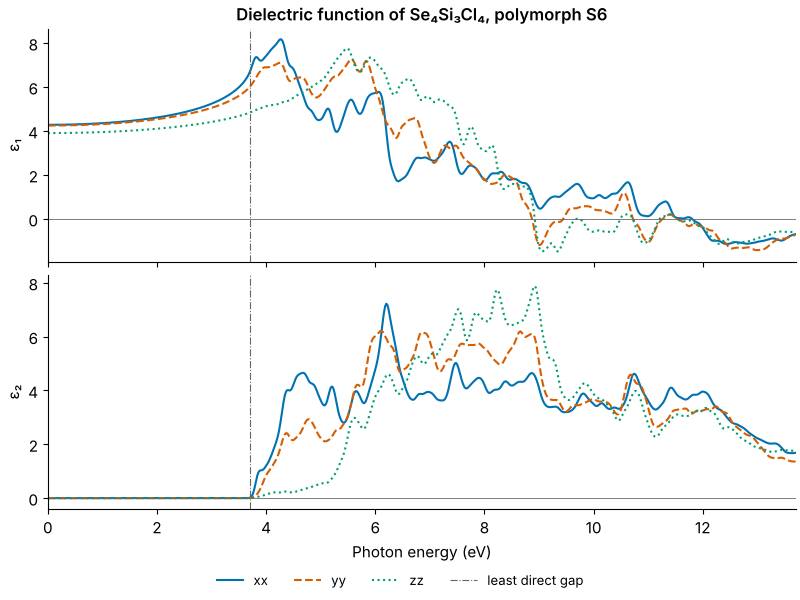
The real (top) and imaginary (bottom) diagonal parts of the dielectric tensor from independent transitions in r²SCAN+rVV10, moved up by 0.62 eV to HSE06's gap, smoothed by 0.05 eV.

The table gives the tensor that results, in the axes above, each value as a mean over 0.02 eV. The complex index is n + ik = √ε, the absorption coefficient is α = 4πk/λ, and the reflectance face on is |(√ε − 1)/(√ε + 1)|². In the table n, k and α are those of the mean of the tensor's diagonal, and R is the mean over its three principal polarisations.

| Energy (eV) | ε₁ xx | ε₁ yy | ε₁ zz | ε₁ xy | ε₁ xz | ε₁ yz | ε₂ xx | ε₂ yy | ε₂ zz | ε₂ xy | ε₂ xz | ε₂ yz | n | k | α (1/µm) | R (%) |
| --- | --- | --- | --- | --- | --- | --- | --- | --- | --- | --- | --- | --- | --- | --- | --- | --- |
| 0.0 | 4.28 | 4.25 | 3.90 | 0.00 | 0.15 | 0.00 | 0.00 | 0.00 | 0.00 | 0.00 | 0.00 | 0.00 | 2.036 | 0.000 | 0.00 | 11.6 |
| 0.5 | 4.30 | 4.26 | 3.92 | 0.00 | 0.15 | 0.00 | 0.00 | 0.00 | 0.00 | 0.00 | 0.00 | 0.00 | 2.039 | 0.000 | 0.00 | 11.7 |
| 1.0 | 4.35 | 4.31 | 3.95 | 0.00 | 0.15 | 0.00 | 0.00 | 0.00 | 0.00 | 0.00 | 0.00 | 0.00 | 2.051 | 0.000 | 0.00 | 11.9 |
| 1.5 | 4.45 | 4.40 | 4.01 | 0.00 | 0.16 | 0.00 | 0.00 | 0.00 | 0.00 | 0.00 | 0.00 | 0.00 | 2.071 | 0.000 | 0.00 | 12.1 |
| 2.0 | 4.61 | 4.54 | 4.10 | 0.00 | 0.16 | 0.00 | 0.00 | 0.00 | 0.00 | 0.00 | 0.00 | 0.00 | 2.102 | 0.000 | 0.00 | 12.6 |
| 2.5 | 4.85 | 4.74 | 4.23 | 0.00 | 0.18 | 0.00 | 0.00 | 0.00 | 0.00 | 0.00 | 0.00 | 0.00 | 2.146 | 0.000 | 0.00 | 13.3 |
| 2.8 | 5.06 | 4.91 | 4.33 | 0.00 | 0.19 | 0.00 | 0.00 | 0.00 | 0.00 | 0.00 | 0.00 | 0.00 | 2.183 | 0.000 | 0.00 | 13.8 |
| 2.9 | 5.14 | 4.98 | 4.37 | 0.00 | 0.19 | 0.00 | 0.00 | 0.00 | 0.00 | 0.00 | 0.00 | 0.00 | 2.198 | 0.000 | 0.00 | 14.0 |
| 3.0 | 5.24 | 5.05 | 4.41 | 0.00 | 0.19 | 0.00 | 0.00 | 0.00 | 0.00 | 0.00 | 0.00 | 0.00 | 2.213 | 0.000 | 0.00 | 14.2 |
| 3.1 | 5.35 | 5.13 | 4.46 | 0.00 | 0.20 | 0.00 | 0.00 | 0.00 | 0.00 | 0.00 | 0.00 | 0.00 | 2.231 | 0.000 | 0.00 | 14.5 |
| 3.2 | 5.47 | 5.22 | 4.50 | -0.01 | 0.20 | 0.00 | 0.00 | 0.00 | 0.00 | 0.00 | 0.00 | 0.00 | 2.251 | 0.000 | 0.00 | 14.8 |
| 3.3 | 5.61 | 5.33 | 4.56 | -0.01 | 0.20 | 0.00 | 0.00 | 0.00 | 0.00 | 0.00 | 0.00 | 0.00 | 2.273 | 0.000 | 0.00 | 15.1 |
| 3.4 | 5.77 | 5.45 | 4.61 | -0.01 | 0.20 | 0.00 | 0.00 | 0.00 | 0.00 | 0.00 | 0.00 | 0.00 | 2.298 | 0.000 | 0.00 | 15.4 |
| 3.5 | 5.98 | 5.59 | 4.68 | -0.01 | 0.21 | 0.00 | 0.00 | 0.00 | 0.00 | 0.00 | 0.00 | 0.00 | 2.327 | 0.000 | 0.00 | 15.8 |
| 3.6 | 6.24 | 5.77 | 4.75 | -0.01 | 0.21 | 0.00 | 0.00 | 0.00 | 0.00 | 0.00 | 0.00 | 0.00 | 2.363 | 0.000 | 0.00 | 16.4 |
| 3.7 | 6.62 | 5.99 | 4.83 | -0.02 | 0.20 | 0.00 | 0.00 | 0.00 | 0.00 | 0.00 | 0.00 | 0.00 | 2.412 | 0.000 | 0.00 | 17.0 |
| 3.8 | 7.59 | 6.35 | 4.95 | -0.04 | 0.22 | -0.01 | 0.03 | 0.02 | 0.00 | 0.00 | -0.01 | 0.00 | 2.509 | 0.003 | 0.13 | 18.3 |
| 3.9 | 7.03 | 6.73 | 5.03 | 0.01 | 0.07 | -0.02 | 0.88 | 0.36 | 0.07 | -0.12 | -0.11 | 0.02 | 2.504 | 0.087 | 3.45 | 18.4 |
| 4.0 | 7.38 | 6.74 | 5.12 | 0.00 | 0.20 | 0.00 | 1.13 | 1.00 | 0.11 | -0.06 | -0.16 | -0.06 | 2.537 | 0.147 | 5.95 | 18.9 |
| 4.1 | 7.83 | 6.96 | 5.18 | 0.09 | 0.27 | 0.01 | 1.57 | 1.12 | 0.22 | -0.06 | -0.27 | -0.03 | 2.587 | 0.188 | 7.80 | 19.6 |
| 4.2 | 7.96 | 7.02 | 5.20 | 0.03 | 0.46 | 0.00 | 2.10 | 1.40 | 0.20 | 0.03 | -0.23 | -0.03 | 2.605 | 0.237 | 10.09 | 20.0 |
| 4.3 | 8.49 | 7.16 | 5.33 | 0.05 | 0.50 | 0.03 | 3.43 | 2.23 | 0.22 | -0.08 | -0.17 | -0.05 | 2.670 | 0.367 | 16.00 | 21.3 |
| 4.4 | 6.71 | 6.15 | 5.34 | 0.14 | 0.71 | 0.03 | 4.44 | 2.81 | 0.28 | -0.02 | -0.13 | 0.09 | 2.513 | 0.499 | 22.26 | 20.4 |
| 4.5 | 6.97 | 6.44 | 5.53 | -0.03 | 0.73 | -0.01 | 4.24 | 2.12 | 0.21 | 0.12 | 0.12 | 0.00 | 2.549 | 0.430 | 19.60 | 20.5 |
| 4.6 | 6.08 | 6.39 | 5.67 | -0.11 | 0.64 | -0.03 | 4.59 | 2.33 | 0.28 | -0.05 | 0.29 | -0.05 | 2.505 | 0.479 | 22.33 | 20.5 |
| 4.7 | 5.51 | 6.51 | 5.82 | -0.04 | 0.50 | 0.02 | 4.88 | 2.73 | 0.33 | 0.10 | 0.35 | -0.07 | 2.495 | 0.531 | 25.29 | 21.0 |
| 4.8 | 5.09 | 5.82 | 5.94 | 0.07 | 0.35 | 0.12 | 4.10 | 3.00 | 0.40 | -0.13 | 0.29 | -0.04 | 2.426 | 0.515 | 25.06 | 20.0 |
| 4.9 | 4.50 | 5.45 | 6.11 | 0.17 | 0.40 | 0.03 | 4.35 | 2.69 | 0.48 | -0.11 | 0.30 | 0.00 | 2.373 | 0.528 | 26.25 | 19.7 |
| 5.0 | 4.51 | 5.66 | 6.31 | 0.11 | 0.32 | 0.14 | 3.77 | 2.32 | 0.62 | 0.33 | 0.33 | -0.02 | 2.390 | 0.467 | 23.68 | 19.2 |
| 5.1 | 5.00 | 6.08 | 6.51 | -0.10 | 0.25 | 0.18 | 3.28 | 2.09 | 0.52 | 0.01 | 0.19 | 0.03 | 2.454 | 0.400 | 20.66 | 19.4 |
| 5.2 | 4.74 | 6.35 | 6.90 | -0.07 | 0.23 | 0.12 | 4.57 | 2.07 | 0.73 | 0.01 | 0.35 | 0.08 | 2.498 | 0.492 | 25.91 | 21.1 |
| 5.3 | 3.64 | 6.04 | 7.29 | -0.13 | 0.23 | 0.12 | 3.22 | 2.51 | 1.00 | 0.05 | 0.09 | 0.24 | 2.423 | 0.463 | 24.89 | 19.6 |
| 5.4 | 4.51 | 6.76 | 7.52 | -0.10 | 0.15 | 0.00 | 2.76 | 2.85 | 1.49 | -0.10 | -0.18 | 0.32 | 2.546 | 0.465 | 25.45 | 20.6 |
| 5.5 | 5.33 | 7.24 | 8.17 | 0.01 | 0.32 | -0.31 | 3.00 | 2.97 | 2.29 | -0.07 | -0.36 | 0.21 | 2.679 | 0.513 | 28.61 | 22.5 |
| 5.6 | 5.45 | 7.47 | 7.03 | -0.01 | 0.88 | -0.26 | 4.26 | 4.27 | 3.29 | -0.09 | -0.66 | -0.06 | 2.682 | 0.735 | 41.72 | 24.2 |
| 5.7 | 4.71 | 6.54 | 6.61 | 0.12 | 1.28 | -0.11 | 4.08 | 4.58 | 2.92 | 0.18 | -0.16 | -0.51 | 2.554 | 0.756 | 43.69 | 22.9 |
| 5.8 | 5.12 | 7.25 | 6.96 | -0.04 | 1.32 | 0.10 | 3.24 | 3.97 | 2.36 | -0.04 | 0.27 | -0.01 | 2.611 | 0.611 | 35.93 | 22.1 |
| 5.9 | 5.57 | 6.86 | 7.35 | -0.01 | 1.29 | -0.04 | 4.14 | 5.62 | 3.15 | 0.00 | 0.63 | 0.10 | 2.690 | 0.800 | 47.87 | 24.5 |
| 6.0 | 5.65 | 5.67 | 7.20 | -0.02 | 1.56 | 0.00 | 4.83 | 5.94 | 3.88 | -0.07 | 0.57 | -0.01 | 2.650 | 0.921 | 56.02 | 25.3 |
| 6.1 | 5.99 | 5.16 | 6.85 | 0.26 | 1.91 | 0.04 | 5.93 | 6.56 | 4.00 | -0.32 | 1.13 | -0.35 | 2.659 | 1.034 | 63.95 | 26.4 |
| 6.2 | 4.22 | 4.43 | 6.54 | 0.54 | 1.41 | 0.63 | 8.14 | 5.92 | 4.71 | 0.18 | 2.47 | 0.24 | 2.561 | 1.222 | 76.78 | 27.3 |
| 6.3 | 2.33 | 4.20 | 5.67 | 0.04 | 0.33 | -0.36 | 6.16 | 5.40 | 4.42 | 0.02 | 2.49 | -0.03 | 2.321 | 1.148 | 73.28 | 24.7 |
| 6.4 | 1.45 | 3.29 | 5.62 | 0.19 | -0.36 | 0.09 | 5.24 | 4.55 | 3.63 | 0.11 | 1.94 | -0.13 | 2.133 | 1.049 | 68.02 | 23.1 |
| 6.5 | 1.89 | 4.33 | 6.23 | 0.05 | -0.55 | 0.23 | 4.39 | 4.99 | 4.23 | 0.35 | 1.73 | 0.14 | 2.269 | 1.000 | 65.89 | 23.2 |
| 6.6 | 2.11 | 4.66 | 6.55 | -0.07 | -0.70 | 0.06 | 3.74 | 4.86 | 4.39 | 0.30 | 1.39 | 0.11 | 2.307 | 0.939 | 62.80 | 22.6 |
| 6.7 | 2.57 | 4.54 | 6.09 | -0.25 | -0.64 | 0.11 | 3.62 | 5.16 | 5.16 | 0.13 | 1.08 | 0.24 | 2.324 | 1.000 | 67.92 | 22.9 |
| 6.8 | 2.65 | 4.59 | 5.37 | -0.07 | -0.86 | -0.05 | 4.05 | 6.07 | 5.40 | -0.12 | 1.28 | 0.37 | 2.332 | 1.109 | 76.46 | 24.5 |
| 6.9 | 2.98 | 3.81 | 5.62 | -0.08 | -0.68 | -0.34 | 3.86 | 6.02 | 4.84 | -0.06 | 1.06 | 0.17 | 2.298 | 1.067 | 74.65 | 23.8 |
| 7.0 | 2.74 | 2.54 | 5.50 | -0.02 | -0.88 | -0.15 | 3.83 | 5.69 | 5.38 | 0.13 | 1.03 | -0.14 | 2.205 | 1.126 | 79.87 | 24.0 |
| 7.1 | 2.50 | 2.34 | 5.03 | -0.19 | -1.29 | -0.05 | 3.63 | 5.06 | 5.23 | 0.06 | 0.83 | 0.09 | 2.118 | 1.095 | 78.81 | 23.2 |
| 7.2 | 2.94 | 3.26 | 5.54 | -0.04 | -0.96 | -0.13 | 3.59 | 4.60 | 5.79 | -0.19 | 0.32 | 0.02 | 2.235 | 1.042 | 76.02 | 22.6 |
| 7.3 | 3.43 | 3.62 | 5.48 | -0.03 | -0.79 | -0.09 | 3.60 | 5.21 | 6.18 | 0.07 | 0.04 | -0.20 | 2.311 | 1.081 | 79.97 | 23.6 |
| 7.4 | 3.64 | 3.16 | 5.19 | -0.10 | -0.61 | -0.15 | 4.57 | 5.07 | 6.24 | -0.23 | 0.33 | 0.22 | 2.305 | 1.148 | 86.12 | 24.7 |
| 7.5 | 2.19 | 3.46 | 4.50 | 0.25 | -0.36 | -0.16 | 5.09 | 5.54 | 7.25 | -0.06 | 0.42 | -0.26 | 2.262 | 1.318 | 100.18 | 26.9 |
| 7.6 | 1.91 | 2.78 | 2.85 | 0.01 | -0.72 | -0.01 | 4.19 | 5.78 | 6.65 | 0.22 | 0.29 | 0.09 | 2.074 | 1.336 | 102.92 | 26.0 |
| 7.7 | 2.52 | 2.69 | 4.12 | -0.17 | -0.46 | -0.21 | 4.06 | 5.60 | 5.58 | 0.05 | 0.37 | 0.05 | 2.129 | 1.193 | 93.14 | 24.1 |
| 7.8 | 2.36 | 2.35 | 4.18 | -0.11 | -0.65 | -0.30 | 4.31 | 5.55 | 6.96 | -0.13 | 0.55 | -0.44 | 2.157 | 1.299 | 102.69 | 25.8 |
| 7.9 | 2.06 | 2.06 | 3.09 | -0.03 | -0.78 | 0.29 | 4.60 | 5.92 | 6.71 | 0.03 | 0.29 | -0.45 | 2.077 | 1.382 | 110.65 | 26.9 |
| 8.0 | 1.65 | 1.95 | 3.25 | 0.00 | -0.61 | 0.57 | 4.32 | 5.41 | 6.45 | -0.09 | 0.19 | 0.01 | 2.017 | 1.337 | 108.38 | 26.1 |
| 8.1 | 2.11 | 1.54 | 3.30 | 0.07 | -0.57 | -0.09 | 3.84 | 5.29 | 6.21 | 0.00 | 0.29 | 0.01 | 1.991 | 1.284 | 105.38 | 24.8 |
| 8.2 | 2.02 | 1.63 | 3.08 | -0.08 | -0.44 | 0.13 | 4.01 | 5.12 | 8.14 | 0.07 | -0.02 | 0.22 | 2.052 | 1.403 | 116.58 | 26.7 |
| 8.3 | 2.30 | 1.86 | 1.39 | -0.22 | -0.44 | 0.07 | 4.02 | 4.81 | 7.42 | 0.11 | 0.42 | 0.21 | 1.946 | 1.392 | 117.06 | 26.2 |
| 8.4 | 1.82 | 2.15 | 1.56 | -0.18 | -0.29 | -0.01 | 4.46 | 5.35 | 6.57 | -0.26 | 0.47 | 0.18 | 1.950 | 1.400 | 119.20 | 26.6 |
| 8.5 | 1.82 | 1.83 | 1.73 | 0.00 | -0.70 | -0.21 | 4.20 | 5.74 | 6.58 | -0.28 | 0.76 | 0.12 | 1.947 | 1.414 | 121.82 | 26.8 |
| 8.6 | 1.78 | 1.79 | 1.50 | 0.27 | -0.87 | -0.26 | 4.32 | 5.88 | 6.32 | -0.15 | 0.66 | 0.04 | 1.929 | 1.426 | 124.32 | 27.3 |
| 8.7 | 1.54 | 0.35 | 1.10 | 0.14 | -1.33 | -0.21 | 4.20 | 5.78 | 6.30 | 0.15 | 0.45 | -0.07 | 1.804 | 1.504 | 132.58 | 29.0 |
| 8.8 | 1.58 | 0.47 | 1.27 | 0.04 | -1.53 | -0.14 | 4.51 | 6.18 | 7.27 | 0.20 | -0.01 | -0.30 | 1.897 | 1.578 | 140.73 | 30.5 |
| 8.9 | 0.86 | -0.18 | 0.88 | -0.02 | -1.51 | 0.08 | 4.70 | 6.26 | 7.97 | 0.07 | -0.75 | -0.24 | 1.851 | 1.705 | 153.79 | 33.3 |
| 9.0 | 0.28 | -1.38 | -1.54 | -0.12 | -0.77 | 0.09 | 4.11 | 4.86 | 6.99 | 0.05 | -0.74 | -0.12 | 1.502 | 1.770 | 161.49 | 35.8 |
| 9.1 | 0.70 | -0.93 | -1.35 | 0.15 | -0.50 | 0.12 | 3.46 | 3.94 | 5.79 | -0.14 | -0.64 | -0.12 | 1.396 | 1.574 | 145.16 | 31.7 |
| 9.2 | 0.97 | -0.30 | -1.01 | 0.20 | -0.36 | 0.12 | 3.37 | 3.63 | 4.88 | 0.09 | -0.66 | -0.01 | 1.388 | 1.428 | 133.13 | 28.2 |
| 9.3 | 1.06 | 0.02 | -1.49 | -0.14 | -0.13 | 0.01 | 3.35 | 3.52 | 5.22 | 0.15 | -0.62 | -0.01 | 1.395 | 1.444 | 136.07 | 28.2 |
| 9.4 | 0.91 | -0.25 | -1.46 | -0.12 | -0.14 | 0.00 | 3.11 | 3.44 | 3.68 | 0.10 | -0.41 | -0.03 | 1.256 | 1.357 | 129.30 | 28.1 |
| 9.5 | 1.18 | 0.22 | -0.91 | -0.15 | -0.30 | 0.06 | 3.18 | 3.11 | 3.63 | -0.09 | -0.04 | -0.10 | 1.319 | 1.254 | 120.79 | 24.9 |
| 9.6 | 1.44 | 0.46 | -0.24 | 0.07 | -0.43 | 0.15 | 3.30 | 3.54 | 3.89 | -0.14 | -0.33 | -0.07 | 1.444 | 1.238 | 120.44 | 23.6 |
| 9.7 | 1.69 | 0.39 | 0.03 | 0.07 | -0.14 | 0.11 | 3.53 | 3.47 | 4.07 | -0.08 | -0.31 | -0.04 | 1.493 | 1.235 | 121.46 | 23.3 |
| 9.8 | 1.34 | 0.53 | -0.08 | 0.11 | -0.19 | 0.20 | 4.00 | 3.63 | 4.27 | -0.02 | -0.26 | 0.08 | 1.519 | 1.307 | 129.82 | 24.9 |
| 9.9 | 0.96 | 0.54 | -0.59 | -0.03 | -0.34 | 0.04 | 3.70 | 3.71 | 4.24 | 0.11 | 0.00 | 0.11 | 1.450 | 1.340 | 134.46 | 25.9 |
| 10.0 | 0.81 | 0.36 | -0.61 | -0.07 | -0.27 | 0.06 | 3.57 | 3.81 | 3.87 | 0.00 | -0.19 | 0.02 | 1.403 | 1.336 | 135.41 | 26.2 |
| 10.1 | 1.24 | 0.40 | -0.46 | -0.12 | -0.40 | 0.07 | 3.48 | 3.58 | 3.62 | -0.04 | -0.14 | 0.14 | 1.410 | 1.262 | 129.18 | 24.6 |
| 10.2 | 0.87 | 0.32 | -0.65 | 0.02 | -0.48 | -0.14 | 3.48 | 3.70 | 3.63 | -0.20 | -0.29 | 0.13 | 1.376 | 1.310 | 135.43 | 25.9 |
| 10.3 | 1.03 | 0.20 | -0.56 | 0.12 | -0.27 | -0.22 | 3.27 | 3.61 | 3.52 | 0.07 | -0.42 | -0.11 | 1.359 | 1.275 | 133.09 | 25.0 |
| 10.4 | 1.06 | 0.33 | -0.62 | -0.03 | -0.33 | 0.10 | 3.44 | 3.14 | 2.93 | 0.05 | -0.36 | -0.03 | 1.311 | 1.208 | 127.33 | 24.2 |
| 10.5 | 1.40 | 1.11 | 0.25 | -0.09 | -0.27 | -0.01 | 3.29 | 3.05 | 2.86 | 0.00 | -0.38 | -0.03 | 1.436 | 1.068 | 113.63 | 19.4 |
| 10.6 | 1.63 | 1.21 | 0.14 | -0.10 | -0.18 | 0.12 | 3.56 | 4.22 | 3.20 | -0.14 | -0.35 | 0.04 | 1.547 | 1.183 | 127.10 | 22.1 |
| 10.7 | 1.36 | 0.04 | 0.17 | 0.10 | -0.26 | 0.02 | 4.75 | 4.76 | 3.78 | -0.08 | -0.45 | -0.01 | 1.579 | 1.403 | 152.12 | 27.1 |
| 10.8 | 0.24 | -0.13 | -0.67 | 0.25 | 0.21 | -0.10 | 4.44 | 4.19 | 3.91 | 0.11 | -0.30 | 0.14 | 1.414 | 1.479 | 161.85 | 29.6 |
| 10.9 | 0.05 | -1.08 | -1.37 | -0.04 | -0.17 | 0.01 | 3.82 | 4.11 | 3.15 | 0.17 | -0.06 | -0.13 | 1.221 | 1.514 | 167.23 | 33.1 |
| 11.0 | 0.00 | -1.19 | -1.14 | -0.06 | -0.17 | 0.04 | 3.62 | 3.58 | 2.83 | -0.13 | -0.37 | 0.13 | 1.153 | 1.451 | 161.79 | 32.4 |
| 11.1 | 0.27 | -0.60 | -0.57 | 0.07 | -0.13 | -0.04 | 3.27 | 2.54 | 2.30 | 0.02 | -0.33 | 0.05 | 1.100 | 1.228 | 138.17 | 26.7 |
| 11.2 | 0.69 | -0.13 | 0.06 | -0.05 | 0.01 | -0.03 | 3.37 | 2.63 | 2.30 | 0.10 | -0.39 | -0.04 | 1.221 | 1.134 | 128.71 | 21.9 |
| 11.3 | 0.79 | 0.05 | 0.02 | -0.02 | -0.01 | 0.01 | 3.47 | 2.84 | 2.77 | 0.02 | -0.31 | 0.07 | 1.289 | 1.174 | 134.42 | 22.4 |
| 11.4 | 0.53 | 0.38 | 0.26 | -0.01 | -0.04 | -0.10 | 4.25 | 2.94 | 2.93 | -0.14 | -0.29 | 0.02 | 1.375 | 1.226 | 141.68 | 23.0 |
| 11.5 | -0.05 | -0.04 | 0.12 | 0.19 | 0.17 | -0.10 | 3.84 | 3.21 | 3.08 | 0.10 | -0.23 | -0.07 | 1.301 | 1.297 | 151.12 | 25.3 |
| 11.6 | 0.04 | -0.09 | -0.12 | -0.16 | 0.10 | 0.07 | 3.82 | 3.33 | 3.09 | -0.02 | -0.20 | -0.12 | 1.295 | 1.317 | 154.89 | 26.0 |
| 11.7 | 0.11 | -0.16 | -0.07 | -0.05 | -0.04 | 0.10 | 3.60 | 3.51 | 3.11 | -0.03 | -0.17 | 0.12 | 1.298 | 1.313 | 155.69 | 25.9 |
| 11.8 | 0.08 | -0.19 | 0.04 | 0.01 | 0.03 | 0.04 | 3.86 | 2.94 | 3.07 | 0.03 | -0.20 | 0.02 | 1.278 | 1.287 | 153.98 | 25.4 |
| 11.9 | -0.09 | -0.24 | -0.55 | -0.02 | -0.14 | -0.03 | 3.75 | 3.29 | 3.12 | -0.06 | -0.31 | 0.07 | 1.246 | 1.359 | 163.86 | 27.9 |
| 12.0 | -0.44 | -0.35 | -0.27 | -0.04 | 0.09 | -0.07 | 4.17 | 3.29 | 3.46 | 0.06 | -0.16 | 0.08 | 1.285 | 1.416 | 172.20 | 28.8 |
| 12.1 | -0.80 | -0.62 | -0.75 | 0.01 | -0.13 | -0.08 | 4.25 | 3.56 | 3.50 | 0.04 | -0.24 | 0.04 | 1.248 | 1.510 | 185.21 | 32.0 |
| 12.2 | -0.95 | -0.40 | -0.84 | 0.02 | 0.13 | -0.02 | 3.52 | 3.51 | 3.28 | -0.04 | -0.06 | 0.04 | 1.180 | 1.456 | 180.09 | 31.4 |
| 12.3 | -0.85 | -0.94 | -1.17 | 0.03 | -0.09 | -0.02 | 3.20 | 3.20 | 2.77 | 0.04 | -0.20 | -0.05 | 1.056 | 1.449 | 180.65 | 33.5 |
| 12.4 | -1.19 | -0.93 | -0.87 | -0.08 | 0.08 | -0.04 | 3.02 | 3.16 | 2.48 | 0.19 | -0.25 | 0.01 | 1.014 | 1.423 | 178.88 | 33.3 |
| 12.5 | -1.12 | -1.40 | -1.00 | -0.09 | 0.14 | 0.01 | 2.84 | 2.91 | 2.67 | -0.10 | -0.28 | -0.04 | 0.967 | 1.452 | 183.91 | 35.2 |
| 12.6 | -0.96 | -1.24 | -1.06 | 0.07 | 0.09 | -0.07 | 2.74 | 2.61 | 2.40 | -0.09 | -0.18 | -0.01 | 0.927 | 1.395 | 178.12 | 34.5 |
| 12.7 | -1.04 | -1.27 | -1.10 | 0.04 | 0.15 | -0.07 | 2.57 | 2.50 | 2.15 | -0.05 | -0.22 | -0.06 | 0.873 | 1.379 | 177.53 | 35.5 |
| 12.8 | -1.17 | -1.27 | -1.01 | 0.09 | 0.31 | 0.01 | 2.47 | 2.29 | 2.09 | 0.02 | -0.20 | -0.06 | 0.840 | 1.361 | 176.61 | 35.7 |
| 12.9 | -1.08 | -1.32 | -1.00 | 0.10 | 0.20 | 0.03 | 2.37 | 2.36 | 1.96 | 0.09 | -0.05 | 0.00 | 0.827 | 1.348 | 176.23 | 35.8 |
| 13.0 | -1.00 | -1.43 | -0.84 | 0.00 | 0.16 | 0.06 | 2.17 | 2.04 | 1.92 | 0.11 | 0.01 | 0.02 | 0.783 | 1.305 | 171.98 | 35.8 |
| 13.1 | -1.02 | -1.43 | -0.78 | -0.12 | 0.16 | -0.02 | 2.12 | 1.85 | 1.82 | 0.05 | -0.02 | 0.02 | 0.753 | 1.281 | 170.11 | 36.1 |
| 13.2 | -0.93 | -1.26 | -0.77 | -0.05 | 0.12 | 0.00 | 2.04 | 1.55 | 1.74 | -0.03 | 0.00 | -0.02 | 0.722 | 1.229 | 164.36 | 35.8 |
| 13.3 | -0.83 | -1.02 | -0.59 | -0.02 | 0.07 | -0.01 | 2.07 | 1.49 | 1.72 | 0.00 | 0.02 | 0.02 | 0.751 | 1.174 | 158.22 | 32.8 |
| 13.4 | -0.95 | -0.87 | -0.51 | -0.06 | 0.11 | 0.00 | 1.97 | 1.48 | 1.75 | -0.04 | -0.03 | 0.01 | 0.749 | 1.157 | 157.13 | 32.1 |
| 13.5 | -0.96 | -0.93 | -0.59 | 0.00 | 0.12 | -0.04 | 1.70 | 1.48 | 1.76 | -0.03 | -0.01 | -0.01 | 0.713 | 1.156 | 158.19 | 33.5 |
| 13.6 | -0.79 | -0.81 | -0.58 | -0.01 | 0.07 | 0.00 | 1.70 | 1.40 | 1.81 | 0.00 | 0.12 | -0.01 | 0.730 | 1.123 | 154.75 | 31.8 |
| 13.7 | -0.68 | -0.70 | -0.60 | 0.00 | -0.04 | 0.00 | 1.70 | 1.36 | 1.76 | -0.02 | 0.03 | -0.01 | 0.734 | 1.096 | 152.14 | 30.5 |
| 14.0 | -0.47 | -0.48 | -0.58 | 0.00 | 0.01 | 0.03 | 1.74 | 1.27 | 1.49 | -0.01 | -0.05 | -0.02 | 0.732 | 1.024 | 145.32 | 27.9 |
| 14.5 | -0.63 | -0.48 | -0.42 | 0.00 | 0.07 | -0.04 | 1.64 | 1.58 | 1.74 | 0.04 | -0.03 | 0.04 | 0.781 | 1.059 | 155.58 | 27.2 |
| 15.0 | -0.63 | -0.56 | -0.75 | 0.04 | -0.02 | 0.03 | 1.48 | 1.47 | 1.43 | 0.05 | 0.02 | 0.02 | 0.690 | 1.059 | 160.94 | 30.7 |
| 15.5 | -0.53 | -0.39 | -0.55 | -0.03 | 0.01 | 0.05 | 1.14 | 1.11 | 1.11 | -0.01 | -0.01 | 0.00 | 0.606 | 0.927 | 145.57 | 29.5 |
| 16.0 | -0.48 | -0.41 | -0.44 | -0.04 | 0.02 | 0.04 | 1.06 | 0.99 | 0.97 | 0.04 | -0.02 | 0.02 | 0.573 | 0.879 | 142.61 | 29.4 |
| 16.5 | -0.39 | -0.34 | -0.37 | -0.03 | 0.03 | 0.02 | 0.99 | 0.79 | 0.83 | 0.00 | -0.03 | 0.03 | 0.537 | 0.808 | 135.21 | 28.9 |
| 17.0 | -0.31 | -0.24 | -0.33 | 0.00 | 0.02 | 0.00 | 0.74 | 0.75 | 0.74 | -0.01 | 0.00 | 0.03 | 0.503 | 0.740 | 127.50 | 28.3 |
| 17.5 | -0.27 | -0.16 | -0.25 | 0.01 | -0.01 | -0.02 | 0.74 | 0.70 | 0.63 | -0.02 | 0.03 | -0.02 | 0.499 | 0.691 | 122.63 | 26.8 |
| 18.0 | -0.19 | -0.13 | -0.14 | 0.02 | -0.03 | 0.00 | 0.68 | 0.64 | 0.62 | 0.01 | 0.01 | 0.01 | 0.507 | 0.642 | 117.10 | 24.4 |
| 18.5 | -0.13 | -0.08 | -0.03 | 0.00 | 0.00 | 0.01 | 0.54 | 0.58 | 0.57 | 0.01 | -0.03 | -0.01 | 0.494 | 0.571 | 107.11 | 22.8 |
| 19.0 | -0.06 | -0.05 | -0.06 | 0.01 | 0.01 | 0.02 | 0.52 | 0.56 | 0.60 | -0.01 | -0.02 | -0.01 | 0.502 | 0.557 | 107.17 | 21.8 |
| 19.5 | -0.03 | -0.03 | -0.01 | -0.02 | 0.02 | -0.01 | 0.47 | 0.48 | 0.50 | -0.02 | -0.02 | 0.01 | 0.479 | 0.503 | 99.35 | 21.5 |
| 20.0 | 0.02 | 0.06 | -0.03 | 0.01 | 0.01 | 0.00 | 0.44 | 0.45 | 0.45 | 0.00 | 0.01 | 0.00 | 0.481 | 0.464 | 94.14 | 20.2 |
| 20.5 | 0.06 | 0.07 | 0.05 | 0.00 | 0.00 | 0.00 | 0.39 | 0.42 | 0.39 | 0.01 | 0.01 | -0.01 | 0.482 | 0.415 | 86.29 | 18.7 |
| 21.0 | 0.11 | 0.06 | 0.09 | 0.00 | -0.01 | -0.01 | 0.36 | 0.39 | 0.35 | 0.00 | 0.00 | 0.00 | 0.479 | 0.381 | 81.05 | 17.9 |
| 21.5 | 0.19 | 0.13 | 0.15 | 0.00 | -0.01 | 0.00 | 0.34 | 0.35 | 0.32 | 0.00 | -0.01 | 0.00 | 0.511 | 0.329 | 71.70 | 14.6 |
| 22.0 | 0.16 | 0.13 | 0.16 | -0.01 | 0.01 | 0.00 | 0.33 | 0.30 | 0.29 | -0.01 | -0.02 | -0.01 | 0.497 | 0.307 | 68.53 | 14.9 |
| 22.5 | 0.19 | 0.17 | 0.19 | 0.00 | 0.01 | 0.00 | 0.28 | 0.26 | 0.27 | -0.01 | 0.00 | 0.00 | 0.503 | 0.268 | 61.21 | 13.7 |
| 23.0 | 0.22 | 0.22 | 0.23 | 0.01 | 0.01 | 0.00 | 0.25 | 0.23 | 0.24 | 0.00 | 0.01 | 0.00 | 0.520 | 0.228 | 53.12 | 11.9 |
| 23.5 | 0.26 | 0.26 | 0.26 | 0.00 | 0.00 | 0.00 | 0.20 | 0.20 | 0.21 | 0.00 | 0.01 | 0.00 | 0.543 | 0.187 | 44.60 | 10.1 |
| 24.0 | 0.28 | 0.28 | 0.28 | 0.00 | 0.00 | 0.00 | 0.19 | 0.18 | 0.18 | 0.00 | 0.00 | 0.00 | 0.556 | 0.165 | 40.16 | 9.1 |
| 24.5 | 0.32 | 0.32 | 0.32 | 0.00 | 0.00 | 0.00 | 0.17 | 0.15 | 0.17 | -0.01 | 0.00 | 0.00 | 0.581 | 0.142 | 35.31 | 7.8 |

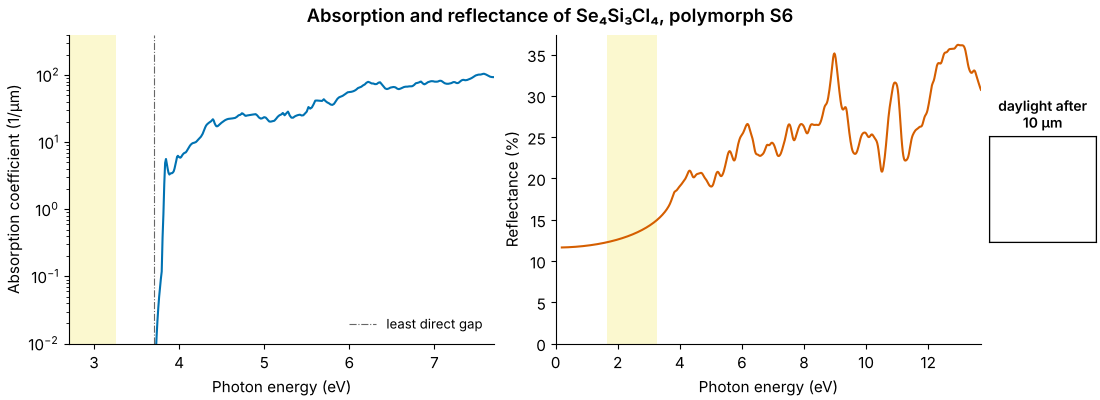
The absorption coefficient of the mean permittivity (left), and the reflectance face on as a mean over polarisations, smoothed by 0.05 eV (middle), moved up by 0.62 eV to HSE06's gap. Yellow marks the visible range. The square is the colour of daylight after 10 µm of the crystal, with no loss to reflection.

Daylight that has passed 10 µm of the crystal has the CIELAB coordinates L* 100, a* 0, b* 0, which is colourless. With no shift it has L* 100, a* 0, b* 0, which is colourless. Daylight and the eye are the CIE's standards, D65 and the observer of 1931. Excitons, which are left out, absorb below the gap, and so could colour it.

These are the most prominent peaks of the mean ε₂ between bands below 14 eV, after smoothing by 0.1 eV. The shares are those of the transitions within 0.25 eV of each, by the shells on which they start and end.

| Energy (eV) | ε₂ | Largest shares |
| --- | --- | --- |
| 6.20 | 5.61 | Se p → Se p 27%, Se p → Si p 21% and Se p → Si s 12% |
| 8.84 | 5.91 | Se p → Si p 16%, Se p → Se p 15% and Cl p → Si p 12% |
| 10.74 | 4.14 | Cl p → Si s 11%, Cl p → Cl p 10% and Se p → Se d 9% |
| 12.02 | 3.47 | Cl p → Si p 15%, Cl p → Se p 13% and Cl p → Se d 12% |

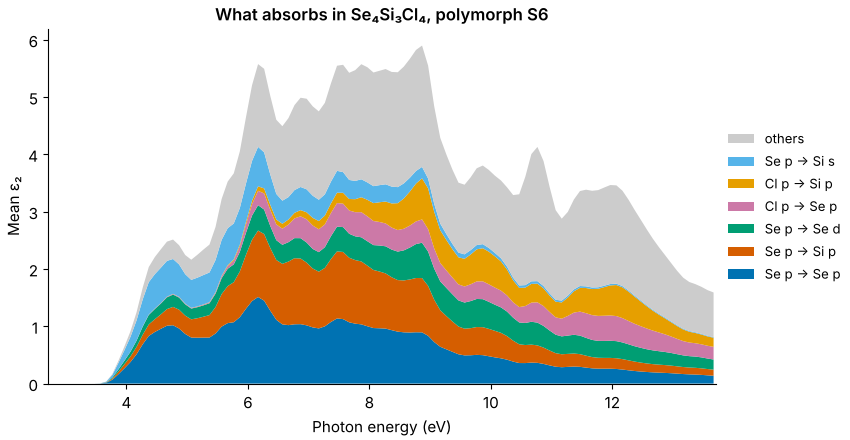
The mean ε₂, moved up by 0.62 eV to HSE06's gap, smoothed by 0.1 eV and split by the shells on which its transitions start and end. The shares are those at the coarser mesh's points, by the states' weights in the atoms' spheres.

#### Energy loss and films

A fast electron loses energy in proportion to −Im(1/ε), which peaks at a plasmon, where ε₁ passes through zero. A peak at which ε₁ stays far from zero comes from transitions between bands, and the main plasmon can lie above the range shown. Local fields, which are left out, move such peaks, and transitions above 30 eV count here only by their static part.

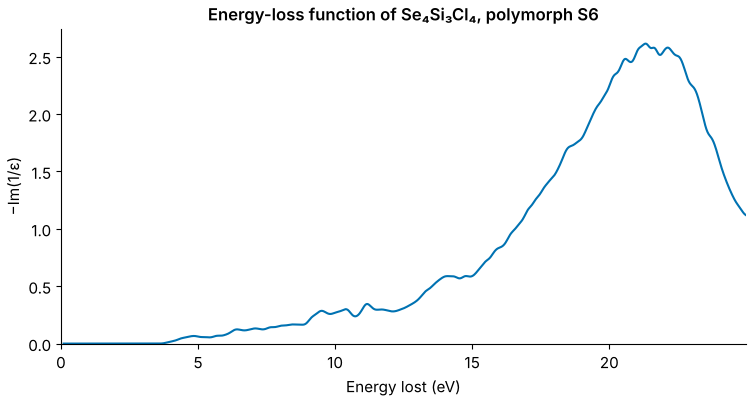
The loss function of the mean permittivity, as fast electrons would see it at small angles, moved up by 0.62 eV to HSE06's gap, smoothed by 0.1 eV.

| Peak (eV) | −Im(1/ε) | ε₁ there | ε₂ there |
| --- | --- | --- | --- |
| 21.32 | 2.61 | 0.12 | 0.34 |

A free-standing film of thickness d passes the share |(1 − r²) e^(iδ) / (1 − r² e^(2iδ))|² of the light, with r = (√ε − 1)/(√ε + 1) and δ = 2π √ε d/λ. The table gives it in %, for the mean permittivity.

| Wavelength (nm) | 50 nm | 200 nm | 1000 nm |
| --- | --- | --- | --- |
| 193 | 3.2 | 0.0 | 0.0 |
| 248 | 23.8 | 0.6 | 0.0 |
| 355 | 58.8 | 56.3 | 92.5 |
| 405 | 56.5 | 79.1 | 99.8 |
| 486 | 59.2 | 76.4 | 88.0 |
| 589 | 64.7 | 61.0 | 86.1 |
| 656 | 68.3 | 72.4 | 63.7 |
| 1064 | 83.3 | 79.1 | 90.6 |
| 1550 | 91.1 | 62.5 | 66.8 |
| 2500 | 96.3 | 69.5 | 66.5 |

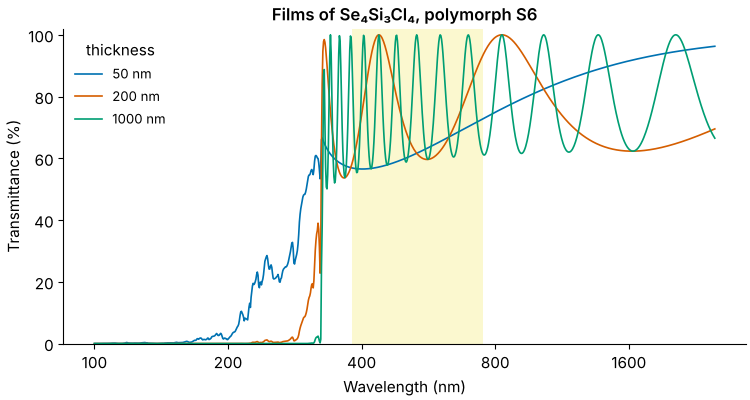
The transmittance of free-standing films of fine grains, with their interference fringes, moved up by 0.62 eV to HSE06's gap. Yellow marks the visible range.

#### Refractive index

Under the gap the principal indices are the roots of the tensor's eigenvalues, and the birefringence is the greatest less the least. The lattice's part, which lowers the index in the infrared, is left out.

| Wavelength (nm) | Least | Middle | Greatest | Mean | Birefringence |
| --- | --- | --- | --- | --- | --- |
| 355 | 2.154 | 2.362 | 2.448 | 2.322 | 0.294 |
| 405 | 2.097 | 2.258 | 2.312 | 2.222 | 0.215 |
| 486 | 2.049 | 2.183 | 2.220 | 2.151 | 0.171 |
| 589 | 2.019 | 2.138 | 2.168 | 2.109 | 0.149 |
| 656 | 2.007 | 2.122 | 2.149 | 2.093 | 0.142 |
| 1064 | 1.979 | 2.083 | 2.105 | 2.056 | 0.126 |
| 1550 | 1.971 | 2.071 | 2.092 | 2.045 | 0.121 |
| 2500 | 1.966 | 2.065 | 2.085 | 2.039 | 0.119 |
| 5000 | 1.964 | 2.062 | 2.082 | 2.036 | 0.118 |

The Abbe number is (n₅₈₉ − 1)/(n₄₈₆ − n₆₅₆) = 1.1086/0.05796 = 19. Infrared phonons and excitons, which are missing, would both lower it.

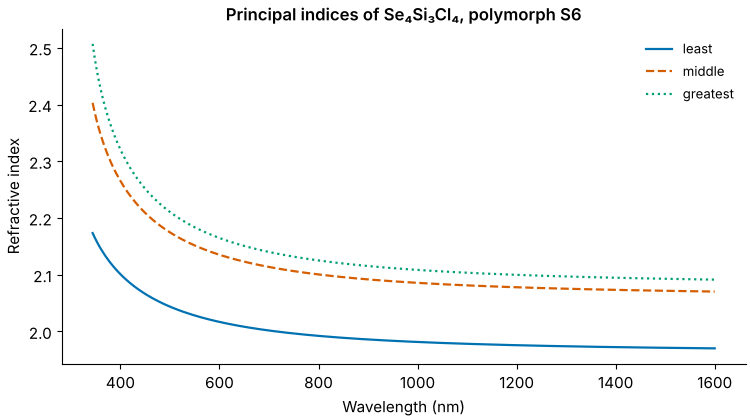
The three principal refractive indices where the crystal doesn't absorb by direct transitions, moved up by 0.62 eV to HSE06's gap. The lattice's part is left out.

Up to 2.78 eV the mean permittivity fits Sellmeier's form n² = 2.2768 + 1.8673 λ²/(λ² − 0.04890), with λ in µm, and misses by 3.4e-04 as a root mean square. From it come the group index, n − λ dn/dλ, and the dispersion of the group velocity, λ³/(2πc²) d²n/dλ². The lattice's part, which turns the dispersion negative in the infrared, is left out.

| Wavelength (nm) | Index | Group index | Dispersion (fs²/mm) |
| --- | --- | --- | --- |
| 486 | 2.152 | 2.438 | 962 |
| 589 | 2.110 | 2.279 | 631 |
| 656 | 2.094 | 2.223 | 517 |
| 1064 | 2.056 | 2.099 | 255 |
| 1550 | 2.045 | 2.065 | 163 |
| 2500 | 2.039 | 2.047 | 98 |

#### As a solar absorber

A film of thickness d with a mirror behind it absorbs the share 1 − exp(−2αd) of each energy in the standard spectrum AM1.5G (ASTM G173, 1000 W/m²), which gives its short-circuit current J. Its dark current is taken as the emission of a perfect absorber with its gap of 3.6092 eV, without spin–orbit coupling, at 300 K: J₀ = 2πq (kT)³ (x² + 2x + 2) exp(−x)/(h³c²) = 1.26e-54 mA/cm², with q the electron's charge and x the gap over kT. So a weak edge lowers the current, and isn't allowed to raise the open-circuit voltage, V = kT ln(J/J₀ + 1)/q. The efficiency is the greatest power on the diode's curve, J × V × the fill factor, over the sunlight's. All the sunlight above the gap would give 0.3 mA/cm² and 0.9%, which is Shockley and Queisser's limit. Defects, reflection and transport are left out.

| Thickness (nm) | J (mA/cm²) | Share of the light above the gap (%) | V (V) | Fill factor | Efficiency (%) |
| --- | --- | --- | --- | --- | --- |
| 50 | 0.02 | 9 | 3.112 | 0.952 | 0.1 |
| 100 | 0.04 | 14 | 3.125 | 0.952 | 0.1 |
| 200 | 0.06 | 20 | 3.135 | 0.953 | 0.2 |
| 500 | 0.08 | 26 | 3.142 | 0.953 | 0.2 |
| 1000 | 0.08 | 29 | 3.144 | 0.953 | 0.3 |
| 2000 | 0.09 | 32 | 3.147 | 0.953 | 0.3 |
| 5000 | 0.11 | 38 | 3.151 | 0.953 | 0.3 |

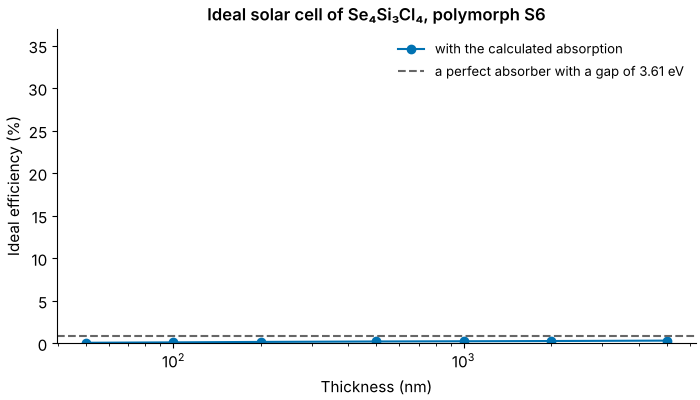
An ideal solar cell's efficiency against the film's thickness, with two passes of the light and a perfect absorber's dark current.

#### Error bars

Each value was found again from the coarser mesh's spectrum, and with the gap raised by its own error bar. Its error bar is the root of the sum of the two changes' squares. That covers the sampling of the Brillouin zone alone. The last column has each value with r²SCAN+rVV10's own gap, and so shows how much it hangs on the functional. Neither covers excitons, local fields or the lattice's motion.

|  | Finer mesh | Coarser mesh | Gap raised by its error bar | ± | With no shift |
| --- | --- | --- | --- | --- | --- |
| Mean electronic permittivity after the shift | 4.144 | 4.145 | 4.135 | 0.008 | 4.422 |
| Least principal permittivity | 3.854 | 3.855 | 3.847 | 0.007 | 4.084 |
| Greatest principal permittivity | 4.330 | 4.330 | 4.321 | 0.009 | 4.644 |
| Mean index at 589 nm | 2.1086 | 2.1087 | 2.1058 | 0.0028 | 2.2057 |
| Birefringence at 589 nm without local fields | 0.1494 | 0.1486 | 0.1484 | 0.0012 | 0.1874 |
| Abbe number | 19.1 | 19.2 | 19.3 | 0.2 | 13.4 |
| Energy at which absorption first reaches 1 per µm (eV) | 3.819 | 3.856 | 3.840 | 0.043 | 3.203 |
| Absorption 0.5 eV above the least direct gap (1/µm) | 10.27 | 12.69 | 10.32 | 2.42 | 8.69 |
| Absorption 1 eV above the least direct gap (1/µm) | 25.36 | 24.56 | 25.47 | 0.81 | 21.80 |
| Ideal solar efficiency of a 500 nm film (%) | 0.23 | 0.18 | 0.19 | 0.06 | 2.58 |
| Ideal solar efficiency of a 2 µm film (%) | 0.28 | 0.28 | 0.23 | 0.05 | 2.73 |
| Solar limit of a perfect absorber with the same gap (%) | 0.86 | 0.86 | 0.79 | 0.07 | 4.71 |
| Reflectance at 589 nm (%) | 12.72 | 12.72 | 12.68 | 0.04 | 14.14 |

The error bar of HSE06's gaps is the 0.0204 eV between its two meshes, and covers the mesh alone.

#### Limits

The least gap is 0.10 eV under the least direct one, and absorption between the two, which needs a phonon, is left out.

The shift rests on HSE06. Another hybrid can give another gap, which the error bars don't cover.

Local fields differ between the axes, so they can change the birefringence by far more than its error bar here. A self-consistent response to a field includes them, and this spectrum doesn't.



Further known sources of error: the limited number of empty bands; the mesh of k-points or wave vectors.

## Carrier masses of Se4Si3Cl4 (S6)

The bands are VASP's, in r²SCAN, with a Hubbard U where the polymorph has one.

The values are those of state S6, which stands for the polymorph.

### The bands

The cell, in Å, is the one relaxed in r²SCAN+rVV10, with 22 atoms. Tensors below are in its Cartesian frame, directions in square brackets are the nearest short multiples of its vectors, within 8°, and k-points are fractions of its reciprocal vectors.

```
    6.1927     0.0024     0.0052
    0.0119     8.0040     0.0009
    2.7461     1.7380    12.3766
```

The density was found in r²SCAN without spin–orbit coupling, in VASP, with plane waves to 500 eV on a 4×4×2 mesh. rVV10, which serves the forces, is left out.

VASP printed these iterations, with the energy, its change and the residuals:

```
       N       E                     dE             d eps       ncg     rms          rms(c)
DAV:   1    -0.235977623843E+03   -0.23598E+03   -0.33026E+00  3704   0.744E+00    0.459E+00
DAV:   2    -0.235917960770E+03    0.59663E-01   -0.19570E-01  4018   0.146E+00    0.312E+00
DAV:   3    -0.235920591606E+03   -0.26308E-02   -0.11611E-01  3968   0.908E-01    0.357E-01
DAV:   4    -0.235916297083E+03    0.42945E-02   -0.21059E-02  3872   0.428E-01    0.173E-01
DAV:   5    -0.235916220099E+03    0.76983E-04   -0.21949E-03  4416   0.123E-01    0.100E-01
DAV:   6    -0.235916098525E+03    0.12157E-03   -0.14827E-04  3904   0.468E-02    0.486E-02
DAV:   7    -0.235916009481E+03    0.89043E-04   -0.74786E-05  3304   0.434E-02    0.992E-03
DAV:   8    -0.235915984929E+03    0.24552E-04   -0.11115E-04  3720   0.360E-02    0.109E-02
DAV:   9    -0.235915983142E+03    0.17869E-05   -0.37602E-05  2664   0.188E-02
   1 F= -.23591598E+03 E0= -.23591598E+03  d E =-.452765E-13
```

Transport needs the bands' slopes within a few kT of each edge, which a uniform mesh smooths over where a valley is narrow. So the levels were found on an 8×6×4 mesh, and its spacing was then halved, up to three times, wherever a band bends sharply near an edge. That gave 510 distinct k-points, 100 of them on the uniform mesh. 7 valence and 6 conduction bands come within 1.2 eV of the edges, and BoltzTraP2 fitted each by a Fourier series that reaches 183 Å in real space. The density, the levels and the fit took 2673 s on 16 CPUs (AMD EPYC).

These are the levels in eV that VASP returned at the 160 k-points that come nearest to either edge, with the nearest first. V1 is the highest valence level and C1 the lowest conduction level.

| k | V3 | V2 | V1 | C1 | C2 | C3 |
| --- | --- | --- | --- | --- | --- | --- |
| (0.312, 0.417, −0.25) | 0.7785 | 1.2617 | 1.2986 | 4.7203 | 4.7584 | 4.9613 |
| (0.312, 0.417, −0.125) | 0.7766 | 1.2618 | 1.2985 | 4.7298 | 4.7703 | 4.9661 |
| (0.438, 0, 0) | 1.0293 | 1.0491 | 1.0764 | 4.2678 | 4.3965 | 4.5319 |
| (0.312, 0.417, −0.375) | 0.7805 | 1.2623 | 1.2975 | 4.7059 | 4.7560 | 4.9558 |
| (0.438, 0, 0.125) | 1.0291 | 1.0485 | 1.0771 | 4.2680 | 4.3997 | 4.5277 |
| (0.312, 0.417, 0) | 0.7757 | 1.2623 | 1.2974 | 4.7309 | 4.7824 | 4.9668 |
| (0.312, −0.417, 0.25) | 0.7476 | 1.2641 | 1.2972 | 4.7136 | 4.8428 | 4.8953 |
| (0.312, −0.417, 0.375) | 0.7444 | 1.2636 | 1.2972 | 4.7038 | 4.8462 | 4.8915 |
| (0.438, 0, −0.125) | 1.0295 | 1.0501 | 1.0765 | 4.2692 | 4.3951 | 4.5356 |
| (0.312, −0.417, 0.125) | 0.7559 | 1.2651 | 1.2960 | 4.7058 | 4.8297 | 4.8973 |
| (0.312, −0.417, 0.5) | 0.7497 | 1.2640 | 1.2960 | 4.6822 | 4.8390 | 4.8878 |
| (0.438, 0, 0.25) | 1.0296 | 1.0488 | 1.0779 | 4.2696 | 4.4025 | 4.5269 |
| (0.312, 0.417, 0.125) | 0.7756 | 1.2631 | 1.2958 | 4.7254 | 4.7840 | 4.9631 |
| (0.312, 0.417, 0.5) | 0.7809 | 1.2632 | 1.2958 | 4.6984 | 4.7602 | 4.9527 |
| (0.312, 0.5, −0.125) | 0.7618 | 1.2906 | 1.2958 | 4.7414 | 4.8248 | 4.9564 |
| (0.312, 0.5, 0) | 0.7615 | 1.2909 | 1.2956 | 4.7633 | 4.8270 | 4.9644 |
| (0.312, 0.5, 0.125) | 0.7598 | 1.2907 | 1.2956 | 4.7750 | 4.8289 | 4.9786 |
| (0.312, 0.5, 0.25) | 0.7580 | 1.2904 | 1.2956 | 4.7694 | 4.8295 | 4.9854 |
| (0.312, 0.5, −0.25) | 0.7629 | 1.2907 | 1.2955 | 4.7244 | 4.8225 | 4.9559 |
| (0.312, 0.5, 0.375) | 0.7596 | 1.2908 | 1.2950 | 4.7521 | 4.8273 | 4.9774 |
| (0.312, 0.417, 0.25) | 0.7768 | 1.2637 | 1.2946 | 4.7142 | 4.7770 | 4.9576 |
| (0.312, 0.417, 0.375) | 0.7792 | 1.2638 | 1.2946 | 4.7025 | 4.7678 | 4.9535 |
| (0.312, 0.5, −0.375) | 0.7640 | 1.2915 | 1.2943 | 4.7216 | 4.8219 | 4.9601 |
| (0.312, −0.417, 0) | 0.7592 | 1.2662 | 1.2943 | 4.6825 | 4.8195 | 4.8967 |
| (0.312, −0.417, −0.375) | 0.7530 | 1.2651 | 1.2943 | 4.6598 | 4.8290 | 4.8870 |
| (0.438, 0, −0.25) | 1.0300 | 1.0509 | 1.0772 | 4.2712 | 4.3964 | 4.5374 |
| (0.438, 0, 0.375) | 1.0308 | 1.0496 | 1.0784 | 4.2714 | 4.4032 | 4.5308 |
| (0.312, 0.5, 0.5) | 0.7627 | 1.2918 | 1.2939 | 4.7329 | 4.8238 | 4.9672 |
| (0.312, −0.417, −0.25) | 0.7522 | 1.2661 | 1.2931 | 4.6496 | 4.8213 | 4.8894 |
| (0.312, −0.417, −0.125) | 0.7553 | 1.2666 | 1.2931 | 4.6586 | 4.8174 | 4.8935 |
| (0.438, 0, 0.5) | 1.0315 | 1.0505 | 1.0784 | 4.2726 | 4.4018 | 4.5356 |
| (0.438, 0, −0.375) | 1.0310 | 1.0510 | 1.0779 | 4.2726 | 4.3991 | 4.5377 |
| (0.375, −0.417, 0.25) | 0.8070 | 1.2545 | 1.2921 | 4.7093 | 4.8579 | 4.8793 |
| (0.375, −0.417, 0.375) | 0.8035 | 1.2538 | 1.2920 | 4.7036 | 4.8647 | 4.8737 |
| (0.469, 0, 0.062) | 1.0278 | 1.0702 | 1.0868 | 4.2736 | 4.3444 | 4.5560 |
| (0.469, 0, 0.125) | 1.0277 | 1.0703 | 1.0871 | 4.2736 | 4.3455 | 4.5551 |
| (0.469, 0, 0) | 1.0282 | 1.0704 | 1.0865 | 4.2739 | 4.3433 | 4.5571 |
| (0.469, 0, 0.188) | 1.0281 | 1.0705 | 1.0875 | 4.2740 | 4.3465 | 4.5548 |
| (0.375, 0.417, −0.125) | 0.8299 | 1.2529 | 1.2911 | 4.7209 | 4.7755 | 4.9643 |
| (0.469, 0, −0.062) | 1.0286 | 1.0706 | 1.0865 | 4.2746 | 4.3426 | 4.5580 |
| (0.375, 0.417, −0.25) | 0.8333 | 1.2527 | 1.2908 | 4.7153 | 4.7661 | 4.9581 |
| (0.469, 0, 0.25) | 1.0289 | 1.0707 | 1.0878 | 4.2747 | 4.3472 | 4.5554 |
| (0.375, −0.417, 0.125) | 0.8130 | 1.2557 | 1.2906 | 4.7018 | 4.8444 | 4.8842 |
| (0.375, −0.417, 0.5) | 0.8060 | 1.2539 | 1.2905 | 4.6884 | 4.8606 | 4.8706 |
| (0.469, 0, −0.125) | 1.0291 | 1.0710 | 1.0866 | 4.2754 | 4.3423 | 4.5588 |
| (0.469, 0, 0.312) | 1.0299 | 1.0711 | 1.0880 | 4.2755 | 4.3476 | 4.5568 |
| (0.375, 0.417, 0) | 0.8280 | 1.2538 | 1.2897 | 4.7221 | 4.7855 | 4.9667 |
| (0.469, 0, 0.375) | 1.0310 | 1.0714 | 1.0882 | 4.2763 | 4.3475 | 4.5587 |
| (0.469, 0, −0.188) | 1.0297 | 1.0714 | 1.0868 | 4.2764 | 4.3425 | 4.5595 |
| (0.375, 0.417, −0.375) | 0.8362 | 1.2534 | 1.2890 | 4.7075 | 4.7633 | 4.9524 |
| (0.469, 0, 0.438) | 1.0318 | 1.0717 | 1.0882 | 4.2770 | 4.3471 | 4.5605 |
| (0.375, −0.417, 0) | 0.8152 | 1.2565 | 1.2884 | 4.6841 | 4.8355 | 4.8856 |
| (0.375, −0.417, −0.375) | 0.8088 | 1.2549 | 1.2883 | 4.6717 | 4.8507 | 4.8721 |
| (0.469, 0, −0.25) | 1.0303 | 1.0717 | 1.0871 | 4.2772 | 4.3431 | 4.5602 |
| (0.469, 0, 0.5) | 1.0322 | 1.0719 | 1.0882 | 4.2775 | 4.3465 | 4.5617 |
| (0.469, 0, −0.312) | 1.0311 | 1.0719 | 1.0874 | 4.2777 | 4.3439 | 4.5610 |
| (0.469, 0, −0.438) | 1.0322 | 1.0720 | 1.0880 | 4.2779 | 4.3457 | 4.5621 |
| (0.469, 0, −0.375) | 1.0317 | 1.0720 | 1.0877 | 4.2779 | 4.3448 | 4.5618 |
| (0.375, 0.417, 0.125) | 0.8284 | 1.2551 | 1.2873 | 4.7190 | 4.7889 | 4.9635 |
| (0.375, 0.417, 0.5) | 0.8367 | 1.2545 | 1.2867 | 4.7032 | 4.7672 | 4.9502 |
| (0.375, −0.417, −0.25) | 0.8081 | 1.2560 | 1.2867 | 4.6628 | 4.8411 | 4.8771 |
| (0.375, −0.417, −0.125) | 0.8114 | 1.2567 | 1.2867 | 4.6676 | 4.8351 | 4.8826 |
| (0.375, 0.5, 0) | 0.8141 | 1.2811 | 1.2866 | 4.7536 | 4.8341 | 4.9995 |
| (0.375, 0.5, −0.125) | 0.8156 | 1.2807 | 1.2865 | 4.7381 | 4.8321 | 4.9964 |
| (0.375, 0.5, 0.125) | 0.8132 | 1.2815 | 1.2863 | 4.7644 | 4.8353 | 5.0083 |
| (0.375, 0.5, 0.25) | 0.8132 | 1.2813 | 1.2861 | 4.7632 | 4.8352 | 5.0164 |
| (0.375, 0.5, −0.25) | 0.8188 | 1.2810 | 1.2855 | 4.7281 | 4.8298 | 4.9981 |
| (0.375, 0.417, 0.25) | 0.8309 | 1.2558 | 1.2854 | 4.7124 | 4.7840 | 4.9573 |
| (0.375, 0.5, 0.375) | 0.8158 | 1.2812 | 1.2854 | 4.7520 | 4.8331 | 5.0143 |
| (0.469, 0.042, 0.125) | 1.0192 | 1.0715 | 1.0949 | 4.2801 | 4.3543 | 4.5592 |
| (0.469, 0.042, 0.062) | 1.0193 | 1.0716 | 1.0953 | 4.2802 | 4.3532 | 4.5611 |
| (0.375, 0.417, 0.375) | 0.8343 | 1.2556 | 1.2851 | 4.7056 | 4.7751 | 4.9521 |
| (0.469, 0.042, 0.188) | 1.0193 | 1.0715 | 1.0948 | 4.2804 | 4.3555 | 4.5578 |
| (0.469, 0.042, 0) | 1.0194 | 1.0719 | 1.0960 | 4.2806 | 4.3523 | 4.5630 |
| (0.469, 0.042, 0.25) | 1.0197 | 1.0717 | 1.0951 | 4.2809 | 4.3564 | 4.5574 |
| (0.469, 0.042, −0.062) | 1.0193 | 1.0723 | 1.0969 | 4.2812 | 4.3519 | 4.5646 |
| (0.375, 0.5, 0.5) | 0.8192 | 1.2820 | 1.2840 | 4.7381 | 4.8301 | 5.0070 |
| (0.469, 0.042, 0.312) | 1.0203 | 1.0721 | 1.0956 | 4.2815 | 4.3571 | 4.5582 |
| (0.375, 0.5, −0.375) | 0.8206 | 1.2823 | 1.2837 | 4.7285 | 4.8287 | 5.0017 |
| (0.469, 0.042, −0.125) | 1.0192 | 1.0728 | 1.0977 | 4.2819 | 4.3519 | 4.5657 |
| (0.469, −0.042, 0.062) | 1.0240 | 1.0697 | 1.0997 | 4.2819 | 4.3522 | 4.5586 |
| (0.469, −0.042, 0) | 1.0247 | 1.0688 | 1.0993 | 4.2821 | 4.3512 | 4.5587 |
| (0.469, −0.042, 0.125) | 1.0238 | 1.0704 | 1.1002 | 4.2821 | 4.3533 | 4.5588 |
| (0.469, 0.042, 0.375) | 1.0209 | 1.0725 | 1.0962 | 4.2822 | 4.3573 | 4.5599 |
| (0.469, 0.042, −0.188) | 1.0193 | 1.0732 | 1.0984 | 4.2827 | 4.3525 | 4.5664 |
| (0.469, −0.042, 0.188) | 1.0241 | 1.0709 | 1.1008 | 4.2827 | 4.3541 | 4.5596 |
| (0.469, −0.042, −0.062) | 1.0256 | 1.0679 | 1.0990 | 4.2827 | 4.3503 | 4.5590 |
| (0.469, 0.042, 0.438) | 1.0212 | 1.0730 | 1.0970 | 4.2829 | 4.3571 | 4.5622 |
| (0.469, 0.042, −0.25) | 1.0195 | 1.0736 | 1.0988 | 4.2833 | 4.3533 | 4.5668 |
| (0.469, 0.042, 0.5) | 1.0213 | 1.0735 | 1.0977 | 4.2834 | 4.3566 | 4.5643 |
| (0.469, −0.042, 0.25) | 1.0249 | 1.0710 | 1.1012 | 4.2835 | 4.3546 | 4.5610 |
| (0.469, −0.042, −0.125) | 1.0265 | 1.0673 | 1.0988 | 4.2835 | 4.3498 | 4.5593 |
| (0.469, 0.042, −0.312) | 1.0200 | 1.0738 | 1.0990 | 4.2836 | 4.3542 | 4.5669 |
| (0.469, 0.042, −0.438) | 1.0210 | 1.0738 | 1.0983 | 4.2837 | 4.3560 | 4.5658 |
| (0.469, 0.042, −0.375) | 1.0206 | 1.0739 | 1.0988 | 4.2838 | 4.3551 | 4.5666 |
| (0.469, −0.042, 0.312) | 1.0260 | 1.0709 | 1.1015 | 4.2844 | 4.3548 | 4.5629 |
| (0.469, −0.042, −0.188) | 1.0274 | 1.0670 | 1.0989 | 4.2846 | 4.3498 | 4.5599 |
| (0.469, −0.042, 0.375) | 1.0271 | 1.0705 | 1.1016 | 4.2852 | 4.3545 | 4.5647 |
| (0.469, −0.042, −0.25) | 1.0281 | 1.0669 | 1.0992 | 4.2855 | 4.3501 | 4.5609 |
| (0.469, −0.042, 0.438) | 1.0281 | 1.0699 | 1.1015 | 4.2859 | 4.3540 | 4.5660 |
| (0.469, −0.042, −0.312) | 1.0287 | 1.0672 | 1.0996 | 4.2863 | 4.3508 | 4.5623 |
| (0.469, −0.042, 0.5) | 1.0288 | 1.0692 | 1.1012 | 4.2865 | 4.3533 | 4.5662 |
| (0.469, −0.042, −0.438) | 1.0292 | 1.0684 | 1.1007 | 4.2867 | 4.3525 | 4.5654 |
| (0.469, −0.042, −0.375) | 1.0291 | 1.0677 | 1.1002 | 4.2867 | 4.3516 | 4.5640 |
| (0.375, −0.333, 0.25) | 0.8219 | 1.2061 | 1.2754 | 4.6089 | 4.7185 | 4.8947 |
| (0.375, −0.333, 0.5) | 0.8099 | 1.2046 | 1.2740 | 4.5961 | 4.7215 | 4.8857 |
| (0.312, 0.333, −0.375) | 0.8015 | 1.2099 | 1.2739 | 4.6316 | 4.6663 | 4.9641 |
| (0.375, 0.333, −0.25) | 0.8522 | 1.2036 | 1.2730 | 4.6109 | 4.6895 | 4.9346 |
| (0.312, 0.333, 0.5) | 0.8034 | 1.2107 | 1.2719 | 4.6195 | 4.6651 | 4.9611 |
| (0.438, 0.083, 0.125) | 0.9958 | 1.0543 | 1.1163 | 4.2936 | 4.4321 | 4.5502 |
| (0.438, 0.083, 0) | 0.9959 | 1.0545 | 1.1188 | 4.2937 | 4.4299 | 4.5580 |
| (0.25, 0.417, −0.25) | 0.7562 | 1.2259 | 1.2713 | 4.7271 | 4.8146 | 4.9758 |
| (0.25, 0.417, −0.125) | 0.7559 | 1.2254 | 1.2712 | 4.7484 | 4.8180 | 4.9797 |
| (0.25, 0.417, −0.375) | 0.7567 | 1.2262 | 1.2711 | 4.7039 | 4.8161 | 4.9718 |
| (0.438, 0.083, 0.25) | 0.9931 | 1.0555 | 1.1154 | 4.2944 | 4.4363 | 4.5434 |
| (0.438, 0.083, −0.125) | 0.9932 | 1.0558 | 1.1214 | 4.2946 | 4.4312 | 4.5617 |
| (0.25, 0.417, 0) | 0.7557 | 1.2249 | 1.2708 | 4.7528 | 4.8254 | 4.9811 |
| (0.375, 0.333, 0) | 0.8491 | 1.2044 | 1.2707 | 4.6124 | 4.6984 | 4.9386 |
| (0.375, −0.333, 0) | 0.8346 | 1.2069 | 1.2707 | 4.5873 | 4.6918 | 4.8988 |
| (0.25, 0.417, 0.5) | 0.7568 | 1.2260 | 1.2706 | 4.6924 | 4.8206 | 4.9701 |
| (0.25, 0.417, 0.125) | 0.7551 | 1.2246 | 1.2705 | 4.7391 | 4.8303 | 4.9790 |
| (0.25, 0.417, 0.25) | 0.7550 | 1.2248 | 1.2702 | 4.7167 | 4.8299 | 4.9750 |
| (0.25, 0.417, 0.375) | 0.7560 | 1.2254 | 1.2702 | 4.6978 | 4.8259 | 4.9714 |
| (0.438, 0.083, 0.375) | 0.9899 | 1.0573 | 1.1167 | 4.2955 | 4.4396 | 4.5430 |
| (0.312, 0.333, 0.375) | 0.8033 | 1.2115 | 1.2699 | 4.6155 | 4.6676 | 4.9625 |
| (0.438, 0.083, −0.25) | 0.9900 | 1.0575 | 1.1225 | 4.2957 | 4.4348 | 4.5603 |
| (0.438, −0.083, 0) | 1.0054 | 1.0509 | 1.1234 | 4.2958 | 4.4314 | 4.5408 |
| (0.375, −0.333, −0.25) | 0.8241 | 1.2055 | 1.2694 | 4.5725 | 4.6987 | 4.8897 |
| (0.312, 0.333, 0.25) | 0.8013 | 1.2116 | 1.2693 | 4.6225 | 4.6718 | 4.9677 |
| (0.438, 0.083, 0.5) | 0.9882 | 1.0586 | 1.1192 | 4.2962 | 4.4402 | 4.5485 |
| (0.438, 0.083, −0.375) | 0.9881 | 1.0587 | 1.1216 | 4.2963 | 4.4384 | 4.5553 |
| (0.438, −0.083, −0.125) | 1.0067 | 1.0481 | 1.1227 | 4.2965 | 4.4289 | 4.5432 |
| (0.438, −0.083, 0.125) | 1.0051 | 1.0527 | 1.1250 | 4.2970 | 4.4345 | 4.5410 |
| (0.5, 0, 0) | 1.0235 | 1.0810 | 1.0871 | 4.2971 | 4.3031 | 4.5705 |
| (0.5, 0, 0.062) | 1.0238 | 1.0810 | 1.0872 | 4.2971 | 4.3034 | 4.5704 |
| (0.375, 0.333, 0.5) | 0.8576 | 1.2046 | 1.2683 | 4.6099 | 4.6649 | 4.9287 |
| (0.5, 0, 0.125) | 1.0246 | 1.0813 | 1.0873 | 4.2972 | 4.3042 | 4.5704 |
| (0.5, 0, 0.188) | 1.0258 | 1.0816 | 1.0875 | 4.2974 | 4.3051 | 4.5705 |
| (0.5, 0, 0.25) | 1.0272 | 1.0820 | 1.0878 | 4.2977 | 4.3060 | 4.5712 |
| (0.5, 0, 0.312) | 1.0287 | 1.0823 | 1.0880 | 4.2982 | 4.3066 | 4.5724 |
| (0.5, 0, 0.375) | 1.0299 | 1.0826 | 1.0882 | 4.2987 | 4.3070 | 4.5738 |
| (0.438, −0.083, −0.25) | 1.0082 | 1.0462 | 1.1232 | 4.2989 | 4.4287 | 4.5469 |
| (0.5, 0, 0.438) | 1.0307 | 1.0827 | 1.0883 | 4.2990 | 4.3072 | 4.5749 |
| (0.5, 0, 0.5) | 1.0310 | 1.0828 | 1.0884 | 4.2991 | 4.3073 | 4.5754 |
| (0.438, −0.083, 0.25) | 1.0060 | 1.0525 | 1.1265 | 4.2992 | 4.4362 | 4.5455 |
| (0.25, −0.417, 0.125) | 0.7316 | 1.2298 | 1.2659 | 4.7296 | 4.8611 | 4.9339 |
| (0.375, 0.333, 0.25) | 0.8544 | 1.2055 | 1.2658 | 4.6112 | 4.6737 | 4.9324 |
| (0.25, −0.417, 0) | 0.7350 | 1.2299 | 1.2658 | 4.6957 | 4.8587 | 4.9324 |
| (0.25, −0.417, 0.25) | 0.7247 | 1.2295 | 1.2658 | 4.7423 | 4.8653 | 4.9323 |
| (0.25, −0.417, −0.125) | 0.7326 | 1.2299 | 1.2657 | 4.6628 | 4.8585 | 4.9286 |
| (0.25, −0.417, 0.375) | 0.7228 | 1.2294 | 1.2656 | 4.7257 | 4.8670 | 4.9282 |
| (0.25, −0.417, −0.25) | 0.7292 | 1.2297 | 1.2656 | 4.6490 | 4.8596 | 4.9245 |
| (0.25, −0.417, 0.5) | 0.7264 | 1.2295 | 1.2654 | 4.6915 | 4.8648 | 4.9241 |
| (0.25, −0.417, −0.375) | 0.7288 | 1.2296 | 1.2654 | 4.6604 | 4.8618 | 4.9226 |
| (0.438, −0.083, 0.375) | 1.0075 | 1.0506 | 1.1271 | 4.3010 | 4.4358 | 4.5517 |
| (0.438, −0.083, −0.375) | 1.0089 | 1.0463 | 1.1248 | 4.3010 | 4.4308 | 4.5513 |
| (0.469, 0.083, 0.125) | 1.0015 | 1.0805 | 1.1123 | 4.3017 | 4.3793 | 4.5710 |
| (0.438, −0.083, 0.5) | 1.0087 | 1.0482 | 1.1264 | 4.3018 | 4.4337 | 4.5540 |
| (0.469, 0.083, 0.062) | 1.0020 | 1.0805 | 1.1134 | 4.3018 | 4.3783 | 4.5739 |
| (0.469, 0.083, 0.188) | 1.0005 | 1.0808 | 1.1115 | 4.3018 | 4.3805 | 4.5686 |

BoltzTraP2 returned 1.3007 eV for the valence band's top and 4.2647 eV for the conduction band's bottom. Their difference is a gap of 2.964 eV, against 3.018 eV in the run that relaxed the cell, which had rVV10 and other settings. A semilocal gap is too narrow, and a hybrid functional widens it by mixing in exact exchange. In separate runs in our DFT code, the dielectric-dependent hybrid of r²SCAN made this state's gap 1.652 eV wider than r²SCAN did, so for transport the two sides were moved that much further apart. That matters only for carriers that heat excites across it, and leaves the masses as they are.

A series can swing between its points, so 40 further k-points beside the edges were calculated and kept out of the fit:

| k | V1 calculated | V1 fitted | C1 calculated | C1 fitted |
| --- | --- | --- | --- | --- |
| (0.384, −0.005, 0.011) | 1.0367 | 1.0332 | 4.3052 | 4.3072 |
| (0.381, 0.026, −0.028) | 1.0532 | 1.0418 | 4.3103 | 4.3122 |
| (0.351, 0.016, 0.071) | 1.0259 | 1.0208 | 4.3542 | 4.3462 |
| (0.331, 0.068, −0.057) | 1.0656 | 1.0626 | 4.3959 | 4.3829 |
| (0.384, −0.005, −0.239) | 1.0360 | 1.0376 | 4.3090 | 4.3103 |
| (0.381, 0.026, −0.278) | 1.0578 | 1.0467 | 4.3147 | 4.3161 |
| (0.351, 0.016, −0.179) | 1.0314 | 1.0260 | 4.3563 | 4.3505 |
| (0.331, 0.068, −0.307) | 1.0700 | 1.0675 | 4.4104 | 4.3999 |
| (0.384, 0.495, 0.011) | 1.2827 | 1.2824 | 4.7563 | 4.7556 |
| (0.381, −0.474, −0.028) | 1.2842 | 1.2837 | 4.7337 | 4.7356 |
| (0.351, −0.484, 0.071) | 1.2955 | 1.2950 | 4.7544 | 4.7569 |
| (0.331, −0.432, −0.057) | 1.2971 | 1.2966 | 4.6863 | 4.6883 |
| (0.384, 0.495, 0.261) | 1.2808 | 1.2815 | 4.7625 | 4.7624 |
| (0.381, −0.474, 0.222) | 1.2871 | 1.2848 | 4.7562 | 4.7571 |
| (0.351, −0.484, 0.321) | 1.2969 | 1.2952 | 4.7537 | 4.7544 |
| (0.331, −0.432, 0.193) | 1.3006 | 1.2997 | 4.7223 | 4.7248 |
| (0.384, 0.495, −0.489) | 1.2788 | 1.2794 | 4.7390 | 4.7389 |
| (0.381, −0.474, 0.472) | 1.2858 | 1.2830 | 4.7351 | 4.7353 |
| (0.351, −0.484, −0.429) | 1.2943 | 1.2926 | 4.7216 | 4.7225 |
| (0.331, −0.432, 0.443) | 1.3005 | 1.2993 | 4.7037 | 4.7049 |
| (0.384, 0.495, −0.239) | 1.2820 | 1.2814 | 4.7321 | 4.7317 |
| (0.381, −0.474, −0.278) | 1.2826 | 1.2819 | 4.7139 | 4.7146 |
| (0.351, −0.484, −0.179) | 1.2929 | 1.2943 | 4.7198 | 4.7214 |
| (0.331, −0.432, −0.307) | 1.2971 | 1.2962 | 4.6684 | 4.6695 |
| (0.384, −0.338, 0.261) | 1.2745 | 1.2736 | 4.6163 | 4.6194 |
| (0.381, −0.307, 0.222) | 1.2639 | 1.2599 | 4.5727 | 4.5782 |
| (0.351, −0.317, 0.321) | 1.2723 | 1.2730 | 4.5926 | 4.5866 |
| (0.331, −0.265, 0.193) | 1.2406 | 1.2394 | 4.5427 | 4.5226 |
| (−0.491, −0.005, 0.011) | 1.0873 | 1.0871 | 4.2905 | 4.2944 |
| (−0.493, 0.026, −0.028) | 1.0909 | 1.0902 | 4.2959 | 4.2988 |
| (0.476, 0.016, 0.071) | 1.0883 | 1.0881 | 4.2787 | 4.2815 |
| (0.456, 0.068, −0.057) | 1.1106 | 1.1109 | 4.2874 | 4.2844 |
| (−0.491, −0.005, 0.261) | 1.0880 | 1.0879 | 4.2934 | 4.2957 |
| (−0.493, 0.026, 0.222) | 1.0910 | 1.0905 | 4.2990 | 4.2999 |
| (0.476, 0.016, 0.321) | 1.0895 | 1.0890 | 4.2803 | 4.2830 |
| (0.456, 0.068, 0.193) | 1.1068 | 1.1066 | 4.2869 | 4.2838 |
| (−0.491, −0.005, −0.489) | 1.0887 | 1.0885 | 4.2931 | 4.2965 |
| (−0.493, 0.026, 0.472) | 1.0923 | 1.0919 | 4.2995 | 4.3011 |
| (0.476, 0.016, −0.429) | 1.0904 | 1.0899 | 4.2826 | 4.2850 |
| (0.456, 0.068, 0.443) | 1.1090 | 1.1089 | 4.2891 | 4.2862 |

Over all the bands, weighted by how near each level is to its edge, the root mean square miss is 3.0 meV. The series overshoots the calculated edges by 3 meV at most.

### Valleys and band edges

A valley is a minimum of a band's distance from the gap. Minima with a barrier of under 15 meV between them count as one valley, which is placed at a point of symmetry if it holds one, and its depth is that of its lowest point. These lie within 0.3 eV of their edge. Copies are those that symmetry makes, less any that are joined in that way, and more copies or bands hold more carriers at the same energy.

| Carriers | k | Depth (eV) | Copies | Bands |
| --- | --- | --- | --- | --- |
| holes | (0.333, 0.438, −0.167) | 0.000 | 2 | 1 |
| holes | (0.333, 0.5, −0.444) | 0.007 | 2 | 1 |
| holes | (0, 0, 0.5) | 0.064 | 1 | 1 |
| holes | (0, 0, 0) | 0.110 | 1 | 1 |
| holes | (0.5, 0, 0.5) | 0.267 | 1 | 1 |
| holes | (0, 0, 0) | 0.279 | 1 | 1 |
| holes | (0.5, 0, 0) | 0.288 | 1 | 1 |
| electrons | (0.45, 0, 0.083) | 0.000 | 2 | 1 |
| electrons | (0.183, 0, 0.056) | 0.062 | 2 | 1 |
| electrons | (0.417, 0, 0.25) | 0.256 | 2 | 1 |

The highest valence band is 0.35 eV wide among the calculated points, and the lowest conduction band 0.56 eV.

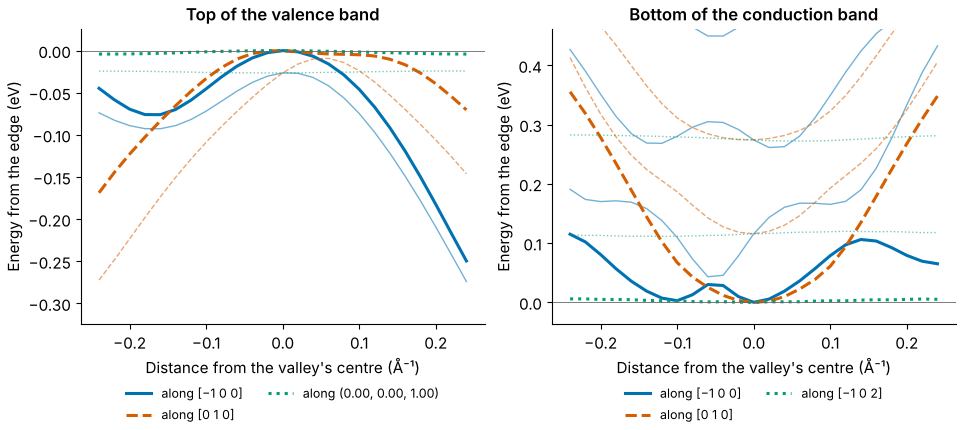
The interpolated bands of Se4Si3Cl4 (S6) near each edge, in r²SCAN, along the three principal axes of that side's conductivity. Thick lines are the band at the edge, and thin ones any of the next three that come into view. The two panels have their own scales.

The band at the holes' edge, in eV from that edge, through k = (0.333, 0.438, −0.167):

| Distance (Å⁻¹) | Along [−1 0 0] | Along [0 1 0] | Along (0.00, 0.00, 1.00) |
| --- | --- | --- | --- |
| −0.24 | −0.0448 | −0.1688 | −0.0042 |
| −0.22 | −0.0584 | −0.1447 | −0.0042 |
| −0.20 | −0.0696 | −0.1229 | −0.0040 |
| −0.18 | −0.0760 | −0.1027 | −0.0037 |
| −0.16 | −0.0761 | −0.0836 | −0.0033 |
| −0.14 | −0.0700 | −0.0655 | −0.0028 |
| −0.12 | −0.0590 | −0.0485 | −0.0021 |
| −0.10 | −0.0454 | −0.0332 | −0.0015 |
| −0.08 | −0.0313 | −0.0202 | −0.0010 |
| −0.06 | −0.0187 | −0.0102 | −0.0006 |
| −0.04 | −0.0089 | −0.0037 | −0.0003 |
| −0.02 | −0.0026 | −0.0005 | −0.0002 |
| 0.00 | −0.0001 | −0.0001 | −0.0001 |
| 0.02 | −0.0016 | −0.0014 | −0.0002 |
| 0.04 | −0.0069 | −0.0030 | −0.0005 |
| 0.06 | −0.0160 | −0.0041 | −0.0009 |
| 0.08 | −0.0290 | −0.0045 | −0.0013 |
| 0.10 | −0.0461 | −0.0050 | −0.0017 |
| 0.12 | −0.0670 | −0.0065 | −0.0022 |
| 0.14 | −0.0916 | −0.0103 | −0.0026 |
| 0.16 | −0.1194 | −0.0169 | −0.0031 |
| 0.18 | −0.1500 | −0.0267 | −0.0035 |
| 0.20 | −0.1826 | −0.0394 | −0.0039 |
| 0.22 | −0.2164 | −0.0543 | −0.0041 |
| 0.24 | −0.2497 | −0.0704 | −0.0042 |

Its rise is its mean move away from the gap at ±0.04 Å⁻¹, and a parabola has m/mₑ = 3.81 eV Å² × k² over that rise. These masses are the fitted series' at this one point, and the next section's average over all the warm carriers. A rise that is smaller than the fit's miss of 3.0 meV gives only a rough one.

| Along | Rise (meV) | Mass (mₑ) |
| --- | --- | --- |
| [−1 0 0] | 7.80 | 0.78 |
| [0 1 0] | 3.25 | 1.9 |
| (0.00, 0.00, 1.00) | 0.30 | 20 |

The band at the electrons' edge, in eV from that edge, through k = (0.45, 0, 0.083):

| Distance (Å⁻¹) | Along [−1 0 0] | Along [0 1 0] | Along [−1 0 2] |
| --- | --- | --- | --- |
| −0.24 | 0.1148 | 0.3553 | 0.0056 |
| −0.22 | 0.1018 | 0.3187 | 0.0056 |
| −0.20 | 0.0804 | 0.2780 | 0.0047 |
| −0.18 | 0.0566 | 0.2343 | 0.0046 |
| −0.16 | 0.0355 | 0.1892 | 0.0043 |
| −0.14 | 0.0188 | 0.1442 | 0.0030 |
| −0.12 | 0.0069 | 0.1020 | 0.0025 |
| −0.10 | 0.0026 | 0.0669 | 0.0023 |
| −0.08 | 0.0127 | 0.0425 | 0.0011 |
| −0.06 | 0.0299 | 0.0251 | 0.0005 |
| −0.04 | 0.0282 | 0.0115 | 0.0008 |
| −0.02 | 0.0095 | 0.0029 | 0.0001 |
| 0.00 | −0.0002 | −0.0002 | −0.0002 |
| 0.02 | 0.0053 | 0.0017 | 0.0007 |
| 0.04 | 0.0186 | 0.0094 | 0.0007 |
| 0.06 | 0.0360 | 0.0223 | 0.0008 |
| 0.08 | 0.0567 | 0.0384 | 0.0019 |
| 0.10 | 0.0787 | 0.0608 | 0.0024 |
| 0.12 | 0.0969 | 0.0938 | 0.0024 |
| 0.14 | 0.1059 | 0.1346 | 0.0035 |
| 0.16 | 0.1033 | 0.1789 | 0.0042 |
| 0.18 | 0.0922 | 0.2238 | 0.0040 |
| 0.20 | 0.0790 | 0.2677 | 0.0048 |
| 0.22 | 0.0692 | 0.3093 | 0.0054 |
| 0.24 | 0.0649 | 0.3481 | 0.0049 |

Its rises and masses are found in the same way. A rise that is smaller than the fit's miss gives only a rough mass.

| Along | Rise (meV) | Mass (mₑ) |
| --- | --- | --- |
| [−1 0 0] | 23.60 | 0.26 |
| [0 1 0] | 10.65 | 0.57 |
| [−1 0 2] | 0.95 | 6.4 |

### Effective masses

The mass that counts for conduction averages over every valley and band that the carriers occupy. With one time τ between collisions, σ = ne²τ/m, so the calculated σ/τ and n give the tensor 1/m without any knowledge of τ.

For holes at 300 K, BoltzTraP2 returned these densities and conductivities, with σ/τ in 10¹⁶ S/(m s):

| Fermi level into the band (eV) | Holes per cm³ | xx | xy | xz | yy | yz | zz |
| --- | --- | --- | --- | --- | --- | --- | --- |
| −0.270 | 1.07×10¹⁶ | 0.0302 | −0.0006 | 0.0000 | 0.0216 | 0.0000 | 0.0001 |
| −0.250 | 2.33×10¹⁶ | 0.0655 | −0.0013 | 0.0001 | 0.0467 | 0.0000 | 0.0002 |
| −0.230 | 5.05×10¹⁶ | 0.1420 | −0.0028 | 0.0002 | 0.1013 | −0.0001 | 0.0003 |
| −0.210 | 1.09×10¹⁷ | 0.3077 | −0.0061 | 0.0003 | 0.2195 | −0.0002 | 0.0007 |
| −0.190 | 2.37×10¹⁷ | 0.6669 | −0.0132 | 0.0007 | 0.4758 | −0.0003 | 0.0015 |
| −0.170 | 5.14×10¹⁷ | 1.4450 | −0.0285 | 0.0016 | 1.0309 | −0.0008 | 0.0033 |
| −0.150 | 1.11×10¹⁸ | 3.1296 | −0.0618 | 0.0034 | 2.2331 | −0.0016 | 0.0072 |
| −0.130 | 2.41×10¹⁸ | 6.7713 | −0.1336 | 0.0073 | 4.8330 | −0.0035 | 0.0155 |
| −0.110 | 5.20×10¹⁸ | 14.6187 | −0.2884 | 0.0158 | 10.4413 | −0.0076 | 0.0335 |
| −0.090 | 1.12×10¹⁹ | 31.4151 | −0.6193 | 0.0339 | 22.4712 | −0.0162 | 0.0716 |
| −0.070 | 2.39×10¹⁹ | 66.8566 | −1.3157 | 0.0720 | 47.9711 | −0.0339 | 0.1512 |
| −0.050 | 5.02×10¹⁹ | 139.4840 | −2.7359 | 0.1493 | 100.7230 | −0.0683 | 0.3101 |

Between those rows, the 1.0×10¹⁷ holes per cm³ of a net doping of 10¹⁷ have this σ/τ, in the same unit:

```
    0.2814    -0.0056     0.0003
   -0.0056     0.2007    -0.0001
    0.0003    -0.0001     0.0006
```

Dividing by ne²/mₑ = 0.2818, also in that unit, gives 1/m in 1/mₑ:

```
    0.999    -0.020     0.001
   -0.020     0.712    -0.001
    0.001    -0.001     0.002
```

Its principal masses are 1.0 along [1 0 0], 1.4 along [0 1 0] and over 30 along (0.00, 0.00, 1.00). The conductivity mass of grains side by side is their harmonic mean, 1.75 mₑ. The Fermi level lies 0.212 eV from the edge, inside the gap, where one parabolic band of free electrons would hold 6.81×10¹⁵ per cm³. The density-of-states mass is therefore (1.00×10¹⁷/6.81×10¹⁵)^(2/3) = 6.00 mₑ.

With four different tenths of the k-points left out of the fit, though never the two at the edges, the conductivity mass is 1.767, 1.750, 1.764 and 1.750. Its largest change, 0.016 mₑ, is taken as the error from the sampling.

For electrons at 300 K, BoltzTraP2 returned these densities and conductivities, with σ/τ in 10¹⁶ S/(m s):

| Fermi level into the band (eV) | Electrons per cm³ | xx | xy | xz | yy | yz | zz |
| --- | --- | --- | --- | --- | --- | --- | --- |
| −0.230 | 1.11×10¹⁶ | 0.0690 | 0.0004 | 0.0002 | 0.0481 | −0.0004 | 0.0012 |
| −0.210 | 2.41×10¹⁶ | 0.1495 | 0.0008 | 0.0005 | 0.1042 | −0.0009 | 0.0025 |
| −0.190 | 5.21×10¹⁶ | 0.3239 | 0.0018 | 0.0011 | 0.2258 | −0.0019 | 0.0055 |
| −0.170 | 1.13×10¹⁷ | 0.7019 | 0.0039 | 0.0025 | 0.4893 | −0.0041 | 0.0118 |
| −0.150 | 2.45×10¹⁷ | 1.5201 | 0.0085 | 0.0053 | 1.0600 | −0.0089 | 0.0257 |
| −0.130 | 5.30×10¹⁷ | 3.2891 | 0.0184 | 0.0115 | 2.2945 | −0.0193 | 0.0556 |
| −0.110 | 1.15×10¹⁸ | 7.1019 | 0.0398 | 0.0250 | 4.9593 | −0.0418 | 0.1205 |
| −0.090 | 2.47×10¹⁸ | 15.2662 | 0.0857 | 0.0541 | 10.6835 | −0.0905 | 0.2605 |
| −0.070 | 5.29×10¹⁸ | 32.5090 | 0.1832 | 0.1171 | 22.8546 | −0.1958 | 0.5622 |
| −0.050 | 1.12×10¹⁹ | 67.9174 | 0.3847 | 0.2528 | 48.2012 | −0.4225 | 1.2074 |
| −0.030 | 2.30×10¹⁹ | 136.8240 | 0.7793 | 0.5432 | 98.9305 | −0.9074 | 2.5701 |
| −0.010 | 4.54×10¹⁹ | 259.1790 | 1.4653 | 1.1540 | 193.8340 | −1.9287 | 5.3909 |
| +0.010 | 8.41×10¹⁹ | 450.0200 | 2.3842 | 2.3951 | 355.2840 | −4.0156 | 11.0511 |

Between those rows, the 1.0×10¹⁷ electrons per cm³ of a net doping of 10¹⁷ have this σ/τ, in the same unit:

```
    0.6213     0.0035     0.0022
    0.0035     0.4331    -0.0036
    0.0022    -0.0036     0.0105
```

Dividing by ne²/mₑ = 0.2818, also in that unit, gives 1/m in 1/mₑ:

```
    2.205     0.012     0.008
    0.012     1.537    -0.013
    0.008    -0.013     0.037
```

Its principal masses are 0.45 along [1 0 0], 0.65 along [0 1 0] and 27 along [−1 0 2]. The conductivity mass of grains side by side is their harmonic mean, 0.794 mₑ. The Fermi level lies 0.173 eV from the edge, inside the gap, where one parabolic band of free electrons would hold 3.09×10¹⁶ per cm³. The density-of-states mass is therefore (1.00×10¹⁷/3.09×10¹⁶)^(2/3) = 2.19 mₑ.

With four different tenths of the k-points left out of the fit, though never the two at the edges, the conductivity mass is 0.7852, 0.7753, 0.7639 and 0.7914. Its largest change, 0.030 mₑ, is taken as the error from the sampling. BoltzTraP2's four fits and sums, for both carriers, took 40 s on 4 CPUs (Intel Xeon).

Hotter carriers reach further from the edge, where a band is no longer a parabola and other valleys begin:

| Carriers | T (K) | Lightest | Middle | Heaviest | Conductivity mass | Density-of-states mass |
| --- | --- | --- | --- | --- | --- | --- |
| holes | 300 | 1.00 | 1.41 | over 30 | 1.75 | 6.00 |
| holes | 600 | 1.34 | 1.63 | over 30 | 2.20 | 5.29 |
| holes | 900 | 1.65 | 1.93 | over 30 | 2.67 | 4.87 |
| electrons | 300 | 0.454 | 0.651 | 27.0 | 0.794 | 2.19 |
| electrons | 600 | 0.750 | 0.820 | 20.5 | 1.15 | 2.36 |
| electrons | 900 | 0.835 | 1.18 | 24.0 | 1.44 | 2.41 |

### The undoped crystal

A band holds carriers as N = 2(m kT/2πħ²)^(3/2) levels at its edge would, with m the density-of-states mass above. Heat then excites nᵢ = √(N_c N_v) exp(−E_g/2kT) of each kind. The gap is 2.964 + 1.652 = 4.616 eV, with the correction from the dielectric-dependent hybrid of r²SCAN, and is kept at its value for atoms at rest. Hybrids differ in how much exact exchange they mix in, and so in the gap. In the calculation of this polymorph's optics, HSE06 widens it by 3.609 − 2.992 = 0.617 eV. That would multiply nᵢ at 300 K by exp((1.652 − 0.617) eV/2kT), which is about 4.9×10⁸, and shows how uncertain nᵢ is.

| T (K) | N_c (per cm³) | N_v (per cm³) | E_g/2kT | nᵢ (per cm³) | Fermi level above the valence top (eV) |
| --- | --- | --- | --- | --- | --- |
| 300 | 8.11×10¹⁹ | 3.69×10²⁰ | 89.28 | 2.92×10⁻¹⁹ | 2.328 |
| 600 | 2.57×10²⁰ | 8.63×10²⁰ | 44.64 | 19.3 | 2.339 |
| 900 | 4.87×10²⁰ | 1.40×10²¹ | 29.76 | 9.84×10⁷ | 2.349 |

### The Hall effect

With one kind of carrier alone, a Hall measurement gives n/r in place of the carriers' density n. With one time between collisions, the factor r is 1 for a single parabolic band, and departs from it where bands are warped or where light and heavy carriers conduct together. The sums were taken on a mesh of 81×63×45. For each carrier, S is the sum of v²(−∂f/∂E) along an axis, in 1/mₑ, and A is that of the slopes times the band's curvature in the plane of two axes, in 1/mₑ². For a field along axis 3, r₃ = A₁₂/(S₁S₂), and likewise for the others. None is given where the carriers would have to move along an axis with a mass over 3, since they would hop. A time that changes with energy would raise r. The fit and these sums took 15 s on 16 CPUs (AMD EPYC).

For holes, axes 1, 2 and 3 lie along [−1 0 0], [0 1 0] and (0.00, 0.00, 1.00).

| T (K) | Per cm³ | S₁ | S₂ | S₃ | A₂₃ | A₁₃ | A₁₂ | r₃ |
| --- | --- | --- | --- | --- | --- | --- | --- | --- |
| 300 | 10¹⁷ | 0.9999 | 0.7111 | 0.002293 | 0.001381 | 0.001807 | 0.6527 | 0.92 |
| 300 | 10¹⁹ | 0.9975 | 0.7112 | 0.002272 | 0.001365 | 0.001775 | 0.6508 | 0.92 |
| 300 | 10²⁰ | 0.9759 | 0.7109 | 0.002102 | 0.001229 | 0.001508 | 0.6317 | 0.91 |
| 600 | 10¹⁷ | 0.7465 | 0.6145 | 0.001405 | 5.425×10⁻⁴ | 4.315×10⁻⁴ | 0.3141 | 0.68 |
| 600 | 10¹⁹ | 0.7453 | 0.6140 | 0.001401 | 5.384×10⁻⁴ | 4.248×10⁻⁴ | 0.3125 | 0.68 |
| 600 | 10²⁰ | 0.7341 | 0.6096 | 0.001363 | 5.023×10⁻⁴ | 3.664×10⁻⁴ | 0.2974 | 0.66 |
| 900 | 10¹⁷ | 0.6060 | 0.5179 | 0.001168 | 2.025×10⁻⁴ | −5.881×10⁻⁵ | 0.1492 | 0.48 |
| 900 | 10¹⁹ | 0.6052 | 0.5175 | 0.001167 | 2.006×10⁻⁴ | −6.171×10⁻⁵ | 0.1482 | 0.47 |
| 900 | 10²⁰ | 0.5985 | 0.5133 | 0.001153 | 1.831×10⁻⁴ | −8.743×10⁻⁵ | 0.1398 | 0.45 |

For electrons, axes 1, 2 and 3 lie along [−1 0 0], [0 1 0] and [−1 0 2].

| T (K) | Per cm³ | S₁ | S₂ | S₃ | A₂₃ | A₁₃ | A₁₂ | r₃ |
| --- | --- | --- | --- | --- | --- | --- | --- | --- |
| 300 | 10¹⁷ | 2.205 | 1.537 | 0.03707 | 0.03209 | 0.01506 | 3.596 | 1.06 |
| 300 | 10¹⁹ | 2.164 | 1.532 | 0.03809 | 0.03282 | 0.01406 | 3.525 | 1.06 |
| 300 | 10²⁰ | 1.852 | 1.492 | 0.04818 | 0.04061 | 0.007946 | 3.022 | 1.09 |
| 600 | 10¹⁷ | 1.220 | 1.333 | 0.04882 | 0.03657 | 4.307×10⁻⁴ | 1.992 | 1.23 |
| 600 | 10¹⁹ | 1.208 | 1.330 | 0.04896 | 0.03662 | 2.554×10⁻⁴ | 1.973 | 1.23 |
| 600 | 10²⁰ | 1.108 | 1.309 | 0.04989 | 0.03682 | −0.001134 | 1.811 | 1.25 |
| 900 | 10¹⁷ | 0.8483 | 1.198 | 0.04180 | 0.02662 | −0.001042 | 1.326 | 1.30 |
| 900 | 10¹⁹ | 0.8434 | 1.196 | 0.04176 | 0.02654 | −0.001078 | 1.317 | 1.31 |
| 900 | 10²⁰ | 0.8012 | 1.183 | 0.04126 | 0.02574 | −0.001361 | 1.244 | 1.31 |

### Limits

A mass's error bar is its largest change when a tenth of the k-points is left out of the fit. That covers the sampling alone, and not the functional or the model. Along (0.00, 0.00, 1.00) the holes' mass is over 3, so their motion that way would be by hopping, and band transport's values along it aren't to be believed. Along [−1 0 2] the electrons' mass is over 3, so their motion that way would be by hopping, and band transport's values along it aren't to be believed. Two of the holes' bands meet within 0.1 eV of the edge. The series rounds such a crossing, which can move the mass by more than its error bar. Spin–orbit coupling is left out of S6, though heavy elements make up much of a band edge in the run that relaxed the cell, so that side's mass is uncertain. No Boltzmann mobility is given. It would need the static permittivity and the elastic constants of this cell from DFT. Whether the crystal can be doped is a question for its defects.

## Thermoelectric transport in Se4Si3Cl4 (S6)

The bands are VASP's, in r²SCAN, with a Hubbard U where the polymorph has one.

The values are those of state S6, which stands for the polymorph. The bands, and any rates of scattering, are those of the calculation of the carriers.

### From the bands alone

The Seebeck coefficient S is the mean entropy that a carrier takes with it, over its charge. It depends on how the time between collisions changes with energy, and not on its size, so with few carriers, all of one kind, the bands nearly settle it. Rigid bands are filled to each doping. Two simple models show how much it hangs on the scattering: one time for all carriers, and a rate in proportion to the density of states, as sound waves give. σ/τ is the conductivity for each second of that one time. A mean S is tr(σS)/tr σ, in which each direction counts by its conductivity, so off-diagonal terms can put it outside the three entries shown. The second model's rate can turn the sign of S, which is that model's doing and no prediction. Where heat excites about as many carriers as the doping gives, electrons and holes cancel in S, which then hangs on the gap and on the ratio of their times.

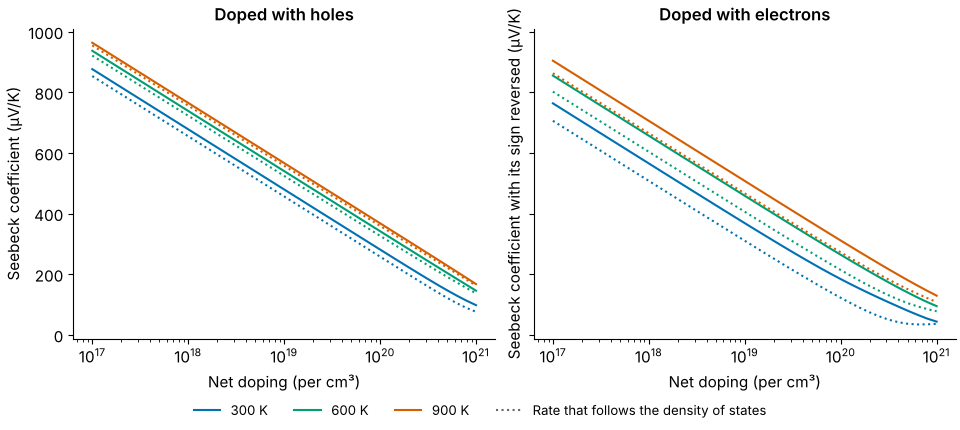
The Seebeck coefficient of Se4Si3Cl4 (S6) from its bands alone, for grains side by side. Solid lines give every carrier the same time between collisions, and dotted ones a rate of scattering in proportion to the density of states.

With holes, BoltzTraP2's sums give the following, with S in μV/K:

| T (K) | Net doping per cm³ | Fermi level into the band (eV) | S xx | S yy | S zz | Mean S | Mean S in the second model | σ/τ (S/(m s)) |
| --- | --- | --- | --- | --- | --- | --- | --- | --- |
| 300 | 10¹⁷ | −0.212 | +867 | +889 | +831 | +876 | +853 | 1.61×10¹⁵ |
| 300 | 3×10¹⁷ | −0.184 | +772 | +795 | +736 | +782 | +759 | 4.83×10¹⁵ |
| 300 | 10¹⁸ | −0.153 | +669 | +691 | +632 | +678 | +655 | 1.61×10¹⁶ |
| 300 | 3×10¹⁸ | −0.124 | +574 | +596 | +538 | +583 | +560 | 4.83×10¹⁶ |
| 300 | 10¹⁹ | −0.093 | +470 | +492 | +434 | +479 | +456 | 1.61×10¹⁷ |
| 300 | 3×10¹⁹ | −0.064 | +376 | +398 | +341 | +385 | +362 | 4.81×10¹⁷ |
| 300 | 10²⁰ | −0.031 | +272 | +294 | +240 | +281 | +258 | 1.59×10¹⁸ |
| 300 | 3×10²⁰ | +0.004 | +179 | +200 | +154 | +188 | +164 | 4.60×10¹⁸ |
| 300 | 10²¹ | +0.058 | +91 | +106 | +82 | +98 | +76 | 1.32×10¹⁹ |
| 600 | 10¹⁷ | −0.469 | +931 | +944 | +922 | +937 | +921 | 1.28×10¹⁵ |
| 600 | 3×10¹⁷ | −0.412 | +837 | +849 | +827 | +842 | +826 | 3.84×10¹⁵ |
| 600 | 10¹⁸ | −0.349 | +733 | +745 | +723 | +738 | +723 | 1.28×10¹⁶ |
| 600 | 3×10¹⁸ | −0.293 | +638 | +651 | +629 | +644 | +628 | 3.84×10¹⁶ |
| 600 | 10¹⁹ | −0.230 | +534 | +547 | +525 | +540 | +524 | 1.28×10¹⁷ |
| 600 | 3×10¹⁹ | −0.173 | +440 | +452 | +431 | +445 | +430 | 3.82×10¹⁷ |
| 600 | 10²⁰ | −0.109 | +336 | +348 | +329 | +342 | +326 | 1.26×10¹⁸ |
| 600 | 3×10²⁰ | −0.047 | +243 | +253 | +238 | +248 | +233 | 3.69×10¹⁸ |
| 600 | 10²¹ | +0.034 | +143 | +149 | +149 | +146 | +137 | 1.13×10¹⁹ |
| 900 | 10¹⁷ | −0.740 | +962 | +965 | +983 | +963 | +954 | 1.06×10¹⁵ |
| 900 | 3×10¹⁷ | −0.655 | +867 | +870 | +888 | +869 | +860 | 3.17×10¹⁵ |
| 900 | 10¹⁸ | −0.562 | +763 | +767 | +784 | +765 | +756 | 1.06×10¹⁶ |
| 900 | 3×10¹⁸ | −0.477 | +669 | +672 | +690 | +670 | +661 | 3.17×10¹⁶ |
| 900 | 10¹⁹ | −0.383 | +565 | +568 | +586 | +566 | +558 | 1.06×10¹⁷ |
| 900 | 3×10¹⁹ | −0.297 | +470 | +473 | +492 | +472 | +463 | 3.16×10¹⁷ |
| 900 | 10²⁰ | −0.202 | +367 | +369 | +389 | +368 | +359 | 1.05×10¹⁸ |
| 900 | 3×10²⁰ | −0.112 | +272 | +274 | +297 | +273 | +265 | 3.07×10¹⁸ |
| 900 | 10²¹ | −0.001 | +168 | +166 | +204 | +167 | +162 | 9.47×10¹⁸ |

With four different tenths of the k-points left out of the fit, the mean S at 300 K and 10¹⁹ holes per cm³ is +479.6, +478.8, +479.5 and +479.1.

With electrons, BoltzTraP2's sums give the following, with S in μV/K:

| T (K) | Net doping per cm³ | Fermi level into the band (eV) | S xx | S yy | S zz | Mean S | Mean S in the second model | σ/τ (S/(m s)) |
| --- | --- | --- | --- | --- | --- | --- | --- | --- |
| 300 | 10¹⁷ | −0.173 | −743 | −789 | −900 | −763 | −706 | 3.55×10¹⁵ |
| 300 | 3×10¹⁷ | −0.145 | −648 | −695 | −805 | −669 | −611 | 1.06×10¹⁶ |
| 300 | 10¹⁸ | −0.114 | −544 | −591 | −702 | −565 | −508 | 3.55×10¹⁶ |
| 300 | 3×10¹⁸ | −0.085 | −450 | −497 | −607 | −471 | −413 | 1.06×10¹⁷ |
| 300 | 10¹⁹ | −0.053 | −347 | −394 | −502 | −368 | −310 | 3.51×10¹⁷ |
| 300 | 3×10¹⁹ | −0.022 | −255 | −302 | −405 | −277 | −218 | 1.03×10¹⁸ |
| 300 | 10²⁰ | +0.016 | −160 | −209 | −289 | −184 | −122 | 3.18×10¹⁸ |
| 300 | 3×10²⁰ | +0.062 | −82 | −136 | −162 | −111 | −52 | 8.13×10¹⁸ |
| 300 | 10²¹ | +0.138 | −3 | −65 | −19 | −43 | −36 | 1.77×10¹⁹ |
| 600 | 10¹⁷ | −0.406 | −823 | −883 | −888 | −855 | −802 | 2.44×10¹⁵ |
| 600 | 3×10¹⁷ | −0.349 | −728 | −788 | −793 | −760 | −707 | 7.33×10¹⁵ |
| 600 | 10¹⁸ | −0.287 | −625 | −684 | −689 | −657 | −604 | 2.44×10¹⁶ |
| 600 | 3×10¹⁸ | −0.230 | −530 | −590 | −595 | −562 | −509 | 7.32×10¹⁶ |
| 600 | 10¹⁹ | −0.167 | −427 | −486 | −491 | −459 | −406 | 2.43×10¹⁷ |
| 600 | 3×10¹⁹ | −0.109 | −333 | −392 | −395 | −365 | −313 | 7.21×10¹⁷ |
| 600 | 10²⁰ | −0.043 | −231 | −291 | −287 | −264 | −214 | 2.32×10¹⁸ |
| 600 | 3×10²⁰ | +0.026 | −143 | −201 | −183 | −177 | −134 | 6.33×10¹⁸ |
| 600 | 10²¹ | +0.128 | −69 | −109 | −64 | −94 | −78 | 1.65×10¹⁹ |
| 900 | 10¹⁷ | −0.659 | −877 | −923 | −902 | −904 | −863 | 1.96×10¹⁵ |
| 900 | 3×10¹⁷ | −0.573 | −782 | −829 | −807 | −809 | −768 | 5.88×10¹⁵ |
| 900 | 10¹⁸ | −0.480 | −679 | −725 | −703 | −706 | −664 | 1.96×10¹⁶ |
| 900 | 3×10¹⁸ | −0.395 | −584 | −630 | −608 | −611 | −570 | 5.88×10¹⁶ |
| 900 | 10¹⁹ | −0.301 | −480 | −527 | −504 | −507 | −466 | 1.95×10¹⁷ |
| 900 | 3×10¹⁹ | −0.215 | −386 | −432 | −409 | −413 | −373 | 5.83×10¹⁷ |
| 900 | 10²⁰ | −0.118 | −285 | −329 | −304 | −311 | −272 | 1.90×10¹⁸ |
| 900 | 3×10²⁰ | −0.022 | −196 | −236 | −206 | −220 | −186 | 5.40×10¹⁸ |
| 900 | 10²¹ | +0.108 | −117 | −136 | −96 | −129 | −108 | 1.55×10¹⁹ |

With four different tenths of the k-points left out of the fit, the mean S at 300 K and 10¹⁹ electrons per cm³ is −367.9, −365.1, −362.3 and −367.5.

### Limits

The error bar on a Seebeck coefficient from the bands alone is its largest change when a tenth of the k-points is left out of the fit. That covers the sampling alone, and not the functional or the model. Along (0.00, 0.00, 1.00) the holes' mass is over 3, so their motion that way would be by hopping, and band transport's values along it aren't to be believed. Along [−1 0 2] the electrons' mass is over 3, so their motion that way would be by hopping, and band transport's values along it aren't to be believed. Two of the holes' bands meet within 0.1 eV of the edge. The series rounds such a crossing, which can move the mass by more than its error bar. Spin–orbit coupling is left out of S6, though heavy elements make up much of a band edge in the run that relaxed the cell, so that side's mass is uncertain. No power factor is given. It would need the static permittivity and the elastic constants of this cell from DFT. The bands are taken as rigid, and as they are at 0 K. Whether the crystal can be doped so far, or survives these temperatures, isn't decided here.
